# Simulated properties of Ga2Sb5F21, polymorph S8

The nominal charges in Ga2Sb5F21 are Ga +3, Sb +3 and F -1. A structure search gave the polymorphs and their orderings their names. “The learned potential” is the interatomic potential of that search. These logs supplement a report on the compound, whose other calculations supply the inputs that aren't derived here.

S8, an ordered state, as relaxed in r²SCAN+rVV10 with no U, in fractional coordinates:
P1; a 4.676, b 9.002, c 11.002, α 111.2, β 99.4, γ 97.6
Ga 0.225 0.133 0.551
Ga 0.673 0.401 0.553
Sb 0.086 0.148 0.897
Sb 0.861 0.228 0.233
Sb 0.151 0.646 0.905
Sb 0.392 0.775 0.591
Sb 0.697 0.744 0.247
F 0.046 0.741 0.174
F 0.089 0.917 0.840
F 0.475 0.598 0.042
F 0.097 0.086 0.689
F 0.952 0.964 0.405
F 0.480 0.987 0.542
F 0.510 0.322 0.672
F 0.395 0.202 0.427
F 0.952 0.267 0.548
F 0.771 0.430 0.403
F 0.668 0.104 0.815
F 0.602 0.909 0.180
F 0.863 0.083 0.035
F 0.936 0.578 0.692
F 0.494 0.667 0.831
F 0.063 0.410 0.839
F 0.377 0.521 0.545
F 0.775 0.763 0.546
F 0.204 0.687 0.402
F 0.937 0.398 0.167
F 0.441 0.204 0.161
Ga has 6 F at 1.87–1.95 Å; Sb has 4 F at 1.93–2.23 Å.
By those neighbours, the Ga polyhedra share corners and edges with one another and form chains; the Sb polyhedra share corners with one another and form isolated groups. All the bonds between cations and anions together form a three-dimensional network.

A calculation below may use another cell or other axes, or relax the structure again.

## Thermal expansion and heat capacity of polymorph S8

The phonons here are calculated in the learned interatomic potential that was used for the structure search.

A harmonic crystal doesn't expand. A real one does because its frequencies change with strain, so that straining it can lower the phonons' free energy at the cost of some elastic energy. Two routes are taken. The first expands to first order about the static structure, which gives every direction. The second finds the least of the free energy over several volumes, which also gives the bulk modulus against temperature, but it keeps the static shape of the cell at each volume. Neither includes the change of frequency that the phonons' own amplitudes bring.

### Polymorph S8

The structure (P1, 28 atoms) was taken from DFT and relaxed again in the learned potential, since phonons need a structure at rest in the forces that are used. Its volume went from 14.882 to 15.158 Å³ per atom, a change of 1.9%, and the furthest that an atom moved within the cell was 0.137 Å. The conventional cell is then a = 4.705, b = 9.043 and c = 11.047 Å, with α = 110.7°, β = 99.6° and γ = 97.4°.

The force constants come from moving each of the 28 atoms of the primitive cell by ±0.02 Å along three axes, in a supercell of 2688 atoms. On a mesh of 14×8×6 wave vectors, which avoids Γ, the frequencies reach 19.99 THz and average 8.11 THz. As interpolated, the lowest is imaginary, at 0.20i THz, and the 0.01% of the modes that are imaginary or under 0.1 THz are left out of every sum.

The softest interpolated modes were calculated again in supercells that hold their wave vectors, which are given in the conventional cell's reciprocal axes.

| q | Atoms in the supercell | Lowest mode as interpolated (THz) | Calculated directly (THz) |
| --- | --- | --- | --- |
| (−1/15, 1/15, 1/15) | 420 | 0.25i | 0.27 |
| (0, 1/8, 0) | 224 | 0.13i | 0.22 |

The mesh's modes are spread as follows, per atom of the crystal. Each mode is divided among the elements by their shares of its kinetic energy.

| Frequency (THz) | All | F | Ga | Sb |
| --- | --- | --- | --- | --- |
| 0.00 to 0.67 | 0.0138 | 0.0049 | 0.0013 | 0.0076 |
| 0.67 to 1.33 | 0.1150 | 0.0478 | 0.0066 | 0.0607 |
| 1.33 to 2.00 | 0.1819 | 0.0811 | 0.0085 | 0.0922 |
| 2.00 to 2.67 | 0.2276 | 0.1121 | 0.0102 | 0.1053 |
| 2.67 to 3.33 | 0.1901 | 0.1097 | 0.0076 | 0.0727 |
| 3.33 to 4.00 | 0.1518 | 0.1092 | 0.0100 | 0.0327 |
| 4.00 to 4.67 | 0.1107 | 0.0853 | 0.0095 | 0.0158 |
| 4.67 to 5.33 | 0.1466 | 0.1182 | 0.0146 | 0.0138 |
| 5.33 to 6.00 | 0.1479 | 0.1227 | 0.0128 | 0.0124 |
| 6.00 to 6.66 | 0.1622 | 0.1349 | 0.0137 | 0.0137 |
| 6.66 to 7.33 | 0.1692 | 0.1424 | 0.0143 | 0.0126 |
| 7.33 to 8.00 | 0.1443 | 0.1203 | 0.0132 | 0.0109 |
| 8.00 to 8.66 | 0.1456 | 0.1198 | 0.0134 | 0.0124 |
| 8.66 to 9.33 | 0.1243 | 0.1042 | 0.0105 | 0.0096 |
| 9.33 to 10.00 | 0.0447 | 0.0371 | 0.0044 | 0.0033 |
| 10.00 to 10.66 | 0.0658 | 0.0538 | 0.0075 | 0.0044 |
| 10.66 to 11.33 | 0.0765 | 0.0644 | 0.0093 | 0.0028 |
| 11.33 to 12.00 | 0.0319 | 0.0285 | 0.0025 | 0.0009 |
| 12.00 to 12.66 | 0.0734 | 0.0669 | 0.0056 | 0.0010 |
| 12.66 to 13.33 | 0.0331 | 0.0304 | 0.0021 | 0.0006 |
| 13.33 to 14.00 | 0.0250 | 0.0208 | 0.0038 | 0.0003 |
| 14.00 to 14.66 | 0.0585 | 0.0480 | 0.0097 | 0.0007 |
| 14.66 to 15.33 | 0.0555 | 0.0460 | 0.0086 | 0.0008 |
| 15.33 to 16.00 | 0.0449 | 0.0402 | 0.0043 | 0.0004 |
| 16.00 to 16.66 | 0.0816 | 0.0711 | 0.0039 | 0.0067 |
| 16.66 to 17.33 | 0.1047 | 0.0918 | 0.0013 | 0.0115 |
| 17.33 to 18.00 | 0.0605 | 0.0525 | 0.0014 | 0.0066 |
| 18.00 to 18.66 | 0.0892 | 0.0771 | 0.0010 | 0.0111 |
| 18.66 to 19.33 | 0.0871 | 0.0749 | 0.0009 | 0.0113 |
| 19.33 to 19.99 | 0.0365 | 0.0337 | 0.0019 | 0.0009 |

#### Heat capacity and entropy

With x = hν/kT, a mode adds k·x²eˣ/(eˣ − 1)² to the heat capacity, k[x/(eˣ − 1) − ln(1 − e⁻ˣ)] to the entropy, and hν/2 + kT ln(1 − e⁻ˣ) to the free energy. These are averaged over the mesh, and given per atom. The mean square frequency is 95.73 THz², which corresponds to a Debye temperature of (h/k)·√(5⟨ν²⟩/3) = 606 K.

| T (K) | Free energy (meV) | Energy (meV) | Entropy (k) | Cv (k) | Cv (J/(g K)) |
| --- | --- | --- | --- | --- | --- |
| 0 | 50.29 | 50.29 | 0.0000 | 0.0000 | 0.0000 |
| 30 | 50.16 | 50.61 | 0.1765 | 0.3503 | 0.0711 |
| 40 | 49.95 | 50.99 | 0.3013 | 0.5246 | 0.1065 |
| 50 | 49.63 | 51.51 | 0.4363 | 0.6904 | 0.1401 |
| 75 | 48.31 | 53.41 | 0.7891 | 1.0646 | 0.2160 |
| 100 | 46.24 | 56.05 | 1.1395 | 1.3761 | 0.2793 |
| 125 | 43.42 | 59.30 | 1.4749 | 1.6315 | 0.3311 |
| 150 | 39.89 | 63.05 | 1.7916 | 1.8417 | 0.3737 |
| 200 | 30.91 | 71.71 | 2.3677 | 2.1585 | 0.4380 |
| 250 | 19.59 | 81.51 | 2.8741 | 2.3747 | 0.4819 |
| 300 | 6.23 | 92.08 | 3.3210 | 2.5235 | 0.5121 |
| 350 | −8.96 | 103.19 | 3.7183 | 2.6280 | 0.5333 |
| 400 | −25.76 | 114.68 | 4.0744 | 2.7030 | 0.5485 |
| 450 | −44.02 | 126.46 | 4.3961 | 2.7582 | 0.5597 |
| 500 | −63.60 | 138.43 | 4.6890 | 2.7998 | 0.5682 |
| 600 | −106.29 | 162.83 | 5.2049 | 2.8567 | 0.5797 |
| 700 | −153.10 | 187.61 | 5.6482 | 2.8927 | 0.5870 |
| 800 | −203.47 | 212.65 | 6.0361 | 2.9168 | 0.5919 |
| 900 | −257.00 | 237.86 | 6.3807 | 2.9336 | 0.5953 |
| 1000 | −313.34 | 263.19 | 6.6904 | 2.9458 | 0.5978 |

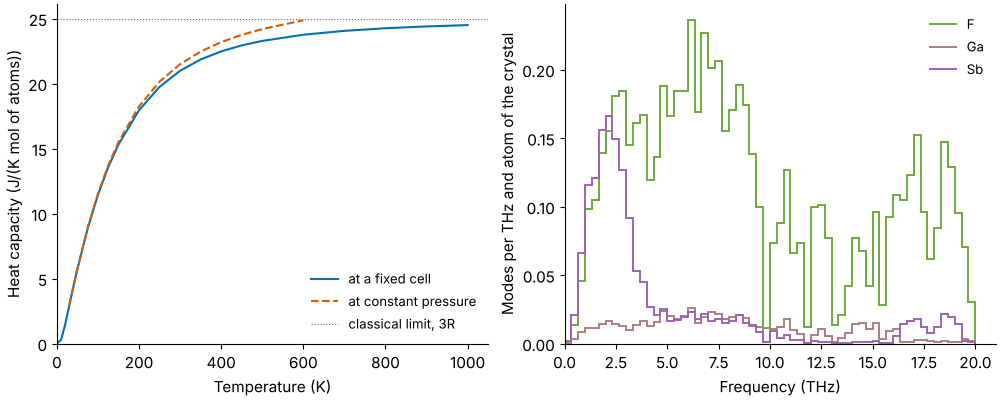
The lattice's heat capacity in S8 (left), and the density of the phonons from which it comes, divided among the elements by their shares of each mode's kinetic energy (right). The curve at constant pressure ends before the strain from warming passes 1.7% in the mean or 3% in one direction.

#### Stiffness

The cell was strained by ±0.6% in each of the six Voigt directions, with shears as engineering strains, and its atoms were relaxed each time. x, y and z are the Cartesian axes in which the conventional cell's unit vectors are a = (1.000, 0.000, 0.000), b = (−0.128, 0.992, 0.000), c = (−0.168, −0.378, 0.910). Stresses are in GPa, and positive in tension.

| Strain | xx | yy | zz | yz | xz | xy | Energy (meV/atom) | Largest shift (Å) |
| --- | --- | --- | --- | --- | --- | --- | --- | --- |
| +xx | 0.235 | 0.088 | 0.080 | −0.004 | 0.008 | −0.016 | 0.067 | 0.018 |
| −xx | −0.253 | −0.093 | −0.083 | 0.004 | −0.008 | 0.017 | 0.071 | 0.018 |
| +yy | 0.087 | 0.340 | 0.012 | −0.002 | −0.008 | −0.045 | 0.098 | 0.020 |
| −yy | −0.092 | −0.362 | −0.011 | 0.002 | 0.007 | 0.050 | 0.102 | 0.019 |
| +zz | 0.078 | 0.010 | 0.271 | −0.010 | 0.013 | 0.018 | 0.077 | 0.035 |
| −zz | −0.085 | −0.013 | −0.286 | 0.013 | −0.014 | −0.019 | 0.080 | 0.034 |
| +yz | −0.005 | −0.001 | −0.014 | 0.051 | 0.005 | 0.002 | 0.016 | 0.013 |
| −yz | 0.004 | 0.002 | 0.010 | −0.052 | −0.006 | −0.003 | 0.017 | 0.013 |
| +xz | 0.007 | −0.008 | 0.012 | 0.006 | 0.104 | 0.000 | 0.031 | 0.014 |
| −xz | −0.009 | 0.007 | −0.016 | −0.005 | −0.104 | 0.000 | 0.031 | 0.014 |
| +xy | −0.018 | −0.052 | 0.018 | 0.003 | 0.000 | 0.080 | 0.024 | 0.019 |
| −xy | 0.016 | 0.046 | −0.019 | −0.002 | 0.000 | −0.079 | 0.024 | 0.019 |

Each column of the stiffness is the difference between two such stresses over 0.012. So C₁₁ = (0.235 − (−0.253))/0.012 = 40.6 GPa. Making the matrix symmetric and giving it the relaxed structure's symmetry changes no entry by more than 0.1 GPa.

| C (GPa) | xx | yy | zz | yz | xz | xy |
| --- | --- | --- | --- | --- | --- | --- |
| xx | 40.6 | 15.0 | 13.5 | −0.7 | 1.4 | −2.8 |
| yy | 15.0 | 58.5 | 1.9 | −0.2 | −1.2 | −8.0 |
| zz | 13.5 | 1.9 | 46.4 | −2.0 | 2.3 | 3.0 |
| yz | −0.7 | −0.2 | −2.0 | 8.6 | 0.9 | 0.4 |
| xz | 1.4 | −1.2 | 2.3 | 0.9 | 17.3 | 0.0 |
| xy | −2.8 | −8.0 | 3.0 | 0.4 | 0.0 | 13.3 |

Its least eigenvalue is 8.2 GPa, so it resists every strain. Its inverse is the compliance S, and one over the sum of S's upper left nine entries is the static bulk modulus under even pressure, 22.2 GPa.

#### Grüneisen parameters

The force constants were calculated again in each of the twelve strained cells. A mode with eigenvector e and angular frequency ω then has γᵢ = −⟨e|∂D/∂εᵢ|e⟩/(2ω²) = −∂ln ω/∂εᵢ, where D is the dynamical matrix, and its volume parameter is the mean of γ along x, y and z. The optical modes at Γ are these. Modes within 0.005 THz share their mean. No separate long-range electric term is added to the phonons, so the splitting of longitudinal from transverse optical modes is missing at Γ and rough near it.

| Mode | THz | Mostly | γ xx | γ yy | γ zz | γ volume |
| --- | --- | --- | --- | --- | --- | --- |
| 4 | 1.07 | Sb 60% | 2.01 | 1.77 | 1.72 | 1.83 |
| 5 | 1.30 | Sb 49% | 1.39 | 2.26 | 1.15 | 1.60 |
| 6 | 1.48 | Sb 58% | 0.86 | 1.22 | 1.72 | 1.27 |
| 7 | 1.52 | Sb 46% | 1.35 | 2.55 | 1.57 | 1.82 |
| 8 | 1.68 | Sb 60% | 1.12 | 2.12 | 0.75 | 1.33 |
| 9 | 1.82 | Sb 69% | 0.46 | 1.06 | 1.51 | 1.01 |
| 10 | 1.88 | F 54% | 1.48 | 1.72 | 0.78 | 1.33 |
| 11 | 2.04 | F 54% | 1.08 | 1.55 | 1.85 | 1.50 |
| 12 | 2.11 | Sb 68% | 0.70 | 0.85 | 1.69 | 1.08 |
| 13 | 2.40 | F 74% | 1.42 | 1.07 | 2.59 | 1.69 |
| 14 | 2.50 | F 57% | 1.52 | 1.55 | 1.40 | 1.49 |
| 15 | 2.52 | F 50% | 1.06 | 2.48 | 1.96 | 1.83 |
| 16 | 2.54 | F 57% | 0.67 | 1.00 | 2.64 | 1.44 |
| 17 | 2.89 | F 71% | 1.71 | 0.96 | 1.62 | 1.43 |
| 18 | 3.01 | F 52% | 0.91 | 0.83 | 1.61 | 1.12 |
| 19 | 3.08 | F 64% | 1.95 | 0.69 | 1.29 | 1.31 |
| 20 | 3.24 | F 64% | 1.15 | 0.04 | 3.36 | 1.52 |
| 21 | 3.42 | F 82% | 2.17 | 1.27 | 0.79 | 1.41 |
| 22 | 3.50 | F 82% | 2.85 | 1.07 | 1.32 | 1.75 |
| 23 | 3.76 | F 79% | 1.51 | 0.50 | 0.93 | 0.98 |
| 24 | 3.78 | F 64% | 0.82 | 0.89 | 2.40 | 1.37 |
| 25 | 3.94 | F 73% | 2.36 | 0.79 | 1.37 | 1.51 |
| 26 | 4.22 | F 75% | 1.24 | 1.80 | 0.23 | 1.09 |
| 27 | 4.31 | F 79% | 0.75 | 0.66 | 1.65 | 1.02 |
| 28 | 4.56 | F 88% | 1.17 | 1.41 | 0.97 | 1.18 |
| 29 | 4.78 | F 80% | 1.02 | 0.95 | −0.04 | 0.64 |
| 30 | 4.81 | F 80% | 1.28 | 0.87 | 1.09 | 1.08 |
| 31 | 5.11 | F 84% | 0.87 | 1.08 | 0.37 | 0.77 |
| 32 | 5.24 | F 80% | 0.89 | 0.87 | 1.47 | 1.08 |
| 33 | 5.50 | F 88% | 1.01 | 0.85 | 0.93 | 0.93 |
| 34 | 5.65 | F 86% | 0.51 | 0.66 | 0.73 | 0.63 |
| 35 | 5.87 | F 76% | 0.28 | 0.30 | 1.01 | 0.53 |
| 36 | 5.92 | F 87% | 0.46 | 0.50 | 0.63 | 0.53 |
| 37 | 6.06 | F 78% | 0.59 | 0.43 | 0.45 | 0.49 |
| 38 | 6.19 | F 77% | 0.54 | 1.05 | 0.50 | 0.70 |
| 39 | 6.27 | F 74% | 0.69 | 0.67 | 0.48 | 0.61 |
| 40 | 6.50 | F 87% | 0.38 | 0.26 | 0.38 | 0.34 |
| 41 | 6.68 | F 88% | 0.48 | 0.30 | 0.72 | 0.50 |
| 42 | 6.73 | F 90% | 0.82 | 0.43 | 0.44 | 0.56 |
| 43 | 6.84 | F 91% | 0.70 | 0.15 | 0.61 | 0.49 |
| 44 | 7.05 | F 87% | 0.10 | 0.07 | 0.05 | 0.07 |
| 45 | 7.13 | F 86% | 0.42 | 0.49 | 0.54 | 0.48 |
| 46 | 7.31 | F 82% | 0.93 | 0.55 | 0.49 | 0.65 |
| 47 | 7.57 | F 76% | 0.54 | 0.41 | 0.90 | 0.61 |
| 48 | 7.71 | F 80% | 0.45 | 0.64 | 0.39 | 0.49 |
| 49 | 7.88 | F 76% | 0.55 | 0.70 | 0.53 | 0.59 |
| 50 | 8.13 | F 72% | 0.37 | 0.10 | 0.61 | 0.36 |
| 51 | 8.16 | F 84% | 0.39 | 0.28 | 0.32 | 0.33 |
| 52 | 8.33 | F 80% | 0.36 | 0.34 | 0.79 | 0.49 |
| 53 | 8.48 | F 89% | 0.40 | 0.28 | 0.75 | 0.48 |
| 54 | 8.73 | F 76% | 0.52 | −0.02 | 1.26 | 0.59 |
| 55 | 8.95 | F 73% | 0.52 | 0.32 | 0.46 | 0.43 |
| 56 | 9.04 | F 77% | 0.40 | 0.60 | 0.67 | 0.55 |
| 57 | 9.16 | F 84% | 0.63 | 0.13 | 1.55 | 0.77 |
| 58 | 9.35 | F 88% | 0.40 | 0.42 | 1.54 | 0.79 |
| 59 | 10.01 | F 81% | 0.55 | 1.23 | 0.60 | 0.79 |
| 60 | 10.34 | F 86% | 0.84 | 1.56 | 0.37 | 0.92 |
| 61 | 10.75 | F 86% | 0.50 | 0.62 | 0.49 | 0.54 |
| 62 | 11.01 | F 86% | 0.49 | 0.16 | 1.02 | 0.56 |
| 63 | 11.40 | F 95% | 0.52 | 0.29 | 0.95 | 0.59 |
| 64 | 11.96 | F 94% | 0.94 | 0.94 | 0.94 | 0.94 |
| 65 | 12.32 | F 89% | 0.54 | 0.73 | 0.52 | 0.59 |
| 66 | 12.59 | F 91% | 0.42 | 0.52 | 0.54 | 0.49 |
| 67 | 14.25 | F 89% | 0.67 | 0.88 | 0.23 | 0.60 |
| 68 | 14.28 | F 82% | 0.02 | 0.37 | 0.55 | 0.31 |
| 69 | 15.02 | F 85% | 0.26 | 0.40 | 0.52 | 0.39 |
| 70 | 15.36 | F 79% | 0.02 | 0.07 | 0.25 | 0.11 |
| 71 | 15.78 | F 91% | 0.75 | 1.07 | 0.01 | 0.61 |
| 72 | 15.87 | F 89% | 0.01 | 0.09 | 0.22 | 0.11 |
| 73 | 16.09 | F 88% | −0.09 | −0.86 | 0.36 | −0.20 |
| 74 | 16.33 | F 87% | −0.56 | −0.37 | −0.08 | −0.33 |
| 75 | 16.43 | F 88% | −0.80 | −0.24 | −0.11 | −0.38 |
| 76 | 16.64 | F 87% | −0.63 | −0.12 | −0.30 | −0.35 |
| 77 | 17.10 | F 89% | −0.23 | 0.02 | −0.23 | −0.15 |
| 78 | 17.33 | F 86% | −0.29 | −0.10 | −0.31 | −0.24 |
| 79 | 17.80 | F 88% | −0.03 | 0.04 | 0.00 | 0.00 |
| 80 | 18.21 | F 86% | −0.41 | −0.04 | −0.06 | −0.17 |
| 81 | 18.58 | F 85% | −0.03 | −0.10 | −0.13 | −0.09 |
| 82 | 18.62 | F 86% | −0.09 | −0.22 | −0.13 | −0.15 |
| 83 | 19.06 | F 86% | 0.00 | −0.16 | −0.16 | −0.11 |
| 84 | 19.52 | F 95% | 1.05 | 0.73 | −0.13 | 0.55 |

Over the whole mesh, with the branches numbered by frequency at each wave vector:

| Branch | Range (THz) | Mean γ | Its standard deviation | Heat capacity at 300 K (k) | Mostly |
| --- | --- | --- | --- | --- | --- |
| 1 | 0.20i to 1.08 | 2.50 | 1.07 | 0.987 | Sb 55% |
| 2 | 0.15 to 1.25 | 2.08 | 0.51 | 0.998 | Sb 52% |
| 3 | 0.32 to 1.44 | 2.13 | 0.51 | 0.997 | Sb 50% |
| 4 | 1.00 to 1.55 | 1.98 | 0.34 | 0.996 | Sb 52% |
| 5 | 1.11 to 1.74 | 1.73 | 0.27 | 0.995 | Sb 51% |
| 6 | 1.32 to 1.85 | 1.53 | 0.32 | 0.994 | Sb 50% |
| 7 | 1.46 to 1.91 | 1.44 | 0.25 | 0.994 | Sb 51% |
| 8 | 1.65 to 2.03 | 1.50 | 0.18 | 0.993 | Sb 52% |
| 9 | 1.78 to 2.18 | 1.43 | 0.21 | 0.992 | Sb 52% |
| 10 | 1.89 to 2.28 | 1.48 | 0.23 | 0.991 | Sb 50% |
| 11 | 2.01 to 2.33 | 1.47 | 0.17 | 0.990 | Sb 50% |
| 12 | 2.13 to 2.41 | 1.47 | 0.18 | 0.989 | F 49% |
| 13 | 2.23 to 2.53 | 1.50 | 0.19 | 0.988 | F 52% |
| 14 | 2.36 to 2.61 | 1.49 | 0.16 | 0.987 | F 51% |
| 15 | 2.46 to 2.69 | 1.59 | 0.18 | 0.986 | F 54% |
| 16 | 2.55 to 2.80 | 1.48 | 0.21 | 0.984 | F 60% |
| 17 | 2.71 to 2.93 | 1.32 | 0.15 | 0.983 | F 57% |
| 18 | 2.80 to 3.05 | 1.31 | 0.15 | 0.982 | F 55% |
| 19 | 2.87 to 3.21 | 1.34 | 0.18 | 0.980 | F 58% |
| 20 | 3.04 to 3.39 | 1.36 | 0.17 | 0.978 | F 60% |
| 21 | 3.18 to 3.50 | 1.36 | 0.25 | 0.976 | F 65% |
| 22 | 3.33 to 3.67 | 1.44 | 0.23 | 0.974 | F 72% |
| 23 | 3.48 to 3.82 | 1.43 | 0.24 | 0.972 | F 71% |
| 24 | 3.67 to 3.93 | 1.31 | 0.21 | 0.970 | F 72% |
| 25 | 3.77 to 4.19 | 1.20 | 0.27 | 0.967 | F 75% |
| 26 | 4.01 to 4.39 | 1.04 | 0.20 | 0.963 | F 74% |
| 27 | 4.20 to 4.63 | 0.98 | 0.16 | 0.959 | F 78% |
| 28 | 4.46 to 4.78 | 0.95 | 0.19 | 0.956 | F 80% |
| 29 | 4.66 to 4.91 | 0.77 | 0.14 | 0.952 | F 80% |
| 30 | 4.82 to 5.10 | 0.76 | 0.13 | 0.950 | F 79% |
| 31 | 4.96 to 5.30 | 0.79 | 0.13 | 0.946 | F 81% |
| 32 | 5.10 to 5.41 | 0.84 | 0.15 | 0.943 | F 84% |
| 33 | 5.29 to 5.61 | 0.77 | 0.13 | 0.939 | F 83% |
| 34 | 5.42 to 5.77 | 0.67 | 0.13 | 0.935 | F 85% |
| 35 | 5.59 to 5.95 | 0.61 | 0.10 | 0.932 | F 82% |
| 36 | 5.70 to 6.07 | 0.67 | 0.09 | 0.929 | F 81% |
| 37 | 5.96 to 6.21 | 0.62 | 0.11 | 0.925 | F 83% |
| 38 | 6.06 to 6.30 | 0.61 | 0.10 | 0.922 | F 83% |
| 39 | 6.20 to 6.49 | 0.50 | 0.10 | 0.919 | F 83% |
| 40 | 6.34 to 6.69 | 0.47 | 0.09 | 0.914 | F 84% |
| 41 | 6.46 to 6.81 | 0.53 | 0.10 | 0.911 | F 83% |
| 42 | 6.65 to 6.91 | 0.54 | 0.10 | 0.907 | F 86% |
| 43 | 6.85 to 7.03 | 0.48 | 0.10 | 0.904 | F 84% |
| 44 | 6.96 to 7.16 | 0.43 | 0.09 | 0.900 | F 83% |
| 45 | 7.14 to 7.34 | 0.46 | 0.10 | 0.896 | F 83% |
| 46 | 7.24 to 7.55 | 0.50 | 0.12 | 0.892 | F 84% |
| 47 | 7.37 to 7.71 | 0.51 | 0.09 | 0.888 | F 84% |
| 48 | 7.46 to 7.85 | 0.47 | 0.09 | 0.884 | F 83% |
| 49 | 7.66 to 8.04 | 0.48 | 0.07 | 0.878 | F 82% |
| 50 | 7.83 to 8.24 | 0.45 | 0.05 | 0.873 | F 82% |
| 51 | 8.01 to 8.38 | 0.46 | 0.06 | 0.868 | F 83% |
| 52 | 8.22 to 8.54 | 0.48 | 0.05 | 0.863 | F 83% |
| 53 | 8.37 to 8.68 | 0.52 | 0.06 | 0.859 | F 81% |
| 54 | 8.51 to 8.87 | 0.55 | 0.05 | 0.854 | F 82% |
| 55 | 8.65 to 9.15 | 0.54 | 0.05 | 0.848 | F 83% |
| 56 | 8.89 to 9.21 | 0.65 | 0.07 | 0.843 | F 86% |
| 57 | 9.06 to 9.45 | 0.65 | 0.08 | 0.837 | F 81% |
| 58 | 9.26 to 9.72 | 0.66 | 0.08 | 0.830 | F 85% |
| 59 | 9.91 to 10.28 | 0.73 | 0.08 | 0.809 | F 79% |
| 60 | 10.36 to 10.73 | 0.77 | 0.08 | 0.793 | F 85% |
| 61 | 10.61 to 10.99 | 0.69 | 0.06 | 0.785 | F 83% |
| 62 | 10.75 to 11.17 | 0.67 | 0.06 | 0.777 | F 84% |
| 63 | 11.18 to 11.78 | 0.52 | 0.09 | 0.761 | F 89% |
| 64 | 11.98 to 12.36 | 0.72 | 0.13 | 0.738 | F 93% |
| 65 | 12.24 to 12.67 | 0.46 | 0.10 | 0.725 | F 90% |
| 66 | 12.60 to 13.51 | 0.57 | 0.06 | 0.711 | F 92% |
| 67 | 13.49 to 14.26 | 0.61 | 0.12 | 0.674 | F 84% |
| 68 | 14.10 to 14.55 | 0.37 | 0.07 | 0.657 | F 83% |
| 69 | 14.47 to 15.09 | 0.30 | 0.04 | 0.640 | F 79% |
| 70 | 15.07 to 15.74 | 0.28 | 0.07 | 0.624 | F 85% |
| 71 | 15.53 to 15.87 | 0.33 | 0.14 | 0.604 | F 91% |
| 72 | 15.90 to 16.18 | 0.26 | 0.06 | 0.592 | F 87% |
| 73 | 16.14 to 16.77 | −0.22 | 0.11 | 0.580 | F 87% |
| 74 | 16.36 to 16.99 | −0.32 | 0.06 | 0.570 | F 87% |
| 75 | 16.46 to 17.21 | −0.17 | 0.12 | 0.561 | F 88% |
| 76 | 16.67 to 17.37 | −0.12 | 0.07 | 0.554 | F 88% |
| 77 | 17.08 to 17.59 | −0.16 | 0.10 | 0.545 | F 87% |
| 78 | 17.36 to 17.81 | −0.10 | 0.14 | 0.534 | F 87% |
| 79 | 17.80 to 18.43 | −0.13 | 0.03 | 0.515 | F 87% |
| 80 | 18.16 to 18.54 | −0.15 | 0.03 | 0.508 | F 86% |
| 81 | 18.47 to 18.83 | −0.11 | 0.02 | 0.500 | F 86% |
| 82 | 18.62 to 19.14 | −0.06 | 0.03 | 0.491 | F 86% |
| 83 | 19.02 to 19.42 | −0.07 | 0.04 | 0.483 | F 86% |
| 84 | 19.53 to 19.99 | 0.52 | 0.03 | 0.466 | F 93% |

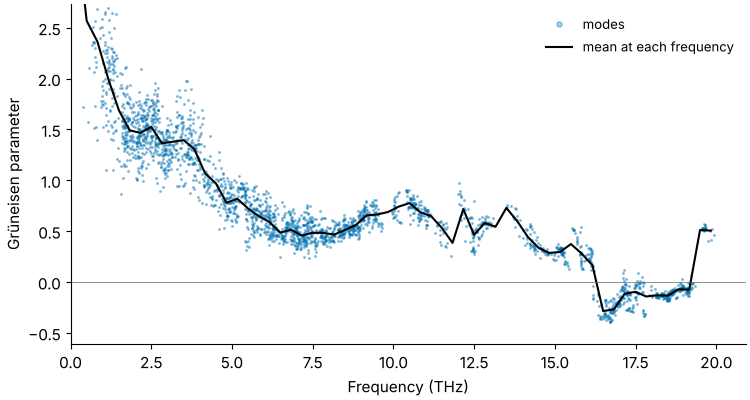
The volume Grüneisen parameters of 2,500 modes of S8 picked at random from the mesh, of which 12 lie outside the plot. A positive one softens as the crystal swells. Modes with a negative one hold 7.7% of the heat capacity at 300 K.

#### Expansion to first order

Warming at a fixed cell builds up a thermal pressure, positive in compression, whose slope with temperature is Σ c·γᵢ/V over the modes, where c is a mode's heat capacity. Letting the cell yield turns that into α = S·Σ c·γ/V. At 300 K, Cv = 2.5235 k per atom and V = 15.158 Å³ per atom, so Cv/V = 2.2986 MPa/K.

| Direction | γ, weighted by heat capacity | Thermal pressure's slope (MPa/K) | α (10⁻⁶/K) |
| --- | --- | --- | --- |
| xx | 0.932 | 2.143 | 34.31 |
| yy | 0.789 | 1.813 | 22.25 |
| zz | 0.896 | 2.059 | 34.06 |
| yz | 0.034 | 0.079 | 20.65 |
| xz | 0.012 | 0.027 | −5.10 |
| xy | −0.021 | −0.049 | 8.59 |

The first three add up to a volume coefficient of 90.6×10⁻⁶/K, and the shears are engineering strains. The tensor's principal values are 15.0, 35.6, 40.0×10⁻⁶/K. Zero-point motion alone swells the static cell by 1.04% in volume. The heat capacity at constant pressure adds T·V·α·C·α, which is 0.0610 k per atom at 300 K.

| T (K) | γ = αBV/Cv | α along a (10⁻⁶/K) | along b | along c | α volume | Volume over the static one (%) | Cp (J/(K mol of atoms)) |
| --- | --- | --- | --- | --- | --- | --- | --- |
| 30 | 1.685 | 12.15 | 5.54 | 5.86 | 24.22 | 1.063 | 2.916 |
| 40 | 1.574 | 16.07 | 7.72 | 8.85 | 33.89 | 1.092 | 4.372 |
| 50 | 1.479 | 19.16 | 9.52 | 11.40 | 41.92 | 1.130 | 5.759 |
| 75 | 1.297 | 24.46 | 12.85 | 16.13 | 56.67 | 1.255 | 8.901 |
| 100 | 1.179 | 27.68 | 15.17 | 19.31 | 66.62 | 1.410 | 11.534 |
| 125 | 1.099 | 29.75 | 16.85 | 21.54 | 73.59 | 1.586 | 13.705 |
| 150 | 1.039 | 31.15 | 18.11 | 23.10 | 78.58 | 1.776 | 15.504 |
| 200 | 0.958 | 32.82 | 19.77 | 25.01 | 84.89 | 2.186 | 18.244 |
| 250 | 0.907 | 33.75 | 20.75 | 26.02 | 88.45 | 2.621 | 20.147 |
| 300 | 0.875 | 34.30 | 21.36 | 26.59 | 90.62 | 3.069 | 21.489 |
| 350 | 0.853 | 34.66 | 21.76 | 26.94 | 92.01 | 3.525 | 22.460 |
| 400 | 0.838 | 34.91 | 22.03 | 27.16 | 92.95 | 3.988 | 23.185 |
| 450 | 0.827 | 35.09 | 22.23 | 27.31 | 93.61 | 4.454 | 23.744 |
| 500 | 0.819 | 35.21 | 22.37 | 27.42 | 94.10 | 4.924 | 24.190 |
| 600 | 0.808 | 35.39 | 22.56 | 27.56 | 94.74 | 5.868 | 24.861 |

Under 30 K the mesh is too coarse for the few modes that count. By 700 K the strain from warming has passed 1.7% in the mean or 3% in one direction, and a theory of first order gives no value.

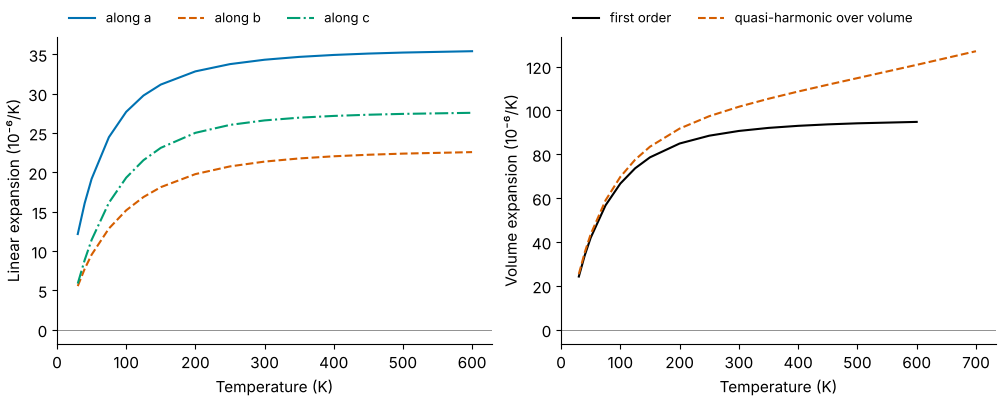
The coefficients of thermal expansion of S8, along the conventional cell's axes to first order (left) and of its volume (right). The first-order curves end before the strain from warming passes 1.7% in the mean or 3% in one direction. The quasi-harmonic curve ends where its least free energy leaves the volumes in the fit, or at 1,000 K.

#### The quasi-harmonic approximation over volume

At each of these volumes the cell's shape and the atoms were relaxed in the static potential, and the phonons were calculated again. Energies are in meV per atom, the static one being measured from the static minimum.

| Change (%) | Volume (Å³/atom) | Static energy | Static pressure (GPa) | Lowest mode (THz) | Mean (THz) | Phonons' free energy at 0 K | 300 K | 600 K | 900 K | In the fit |
| --- | --- | --- | --- | --- | --- | --- | --- | --- | --- | --- |
| −3.5 | 14.627 | 1.40 | 0.880 | 0.17i | 8.236 | 51.09 | 8.51 | −101.93 | −250.52 | yes |
| −2.0 | 14.854 | 0.44 | 0.476 | 0.18i | 8.179 | 50.74 | 7.51 | −103.83 | −253.36 | yes |
| −1.0 | 15.006 | 0.11 | 0.230 | 0.21i | 8.143 | 50.51 | 6.87 | −105.06 | −255.18 | yes |
| 0.0 | 15.158 | 0.00 | 0.000 | 0.20i | 8.107 | 50.29 | 6.23 | −106.29 | −257.00 | yes |
| 1.0 | 15.309 | 0.10 | −0.214 | 0.20i | 8.073 | 50.08 | 5.59 | −107.50 | −258.81 | yes |
| 2.0 | 15.461 | 0.40 | −0.414 | 0.19i | 8.039 | 49.87 | 4.97 | −108.70 | −260.58 | yes |
| 3.5 | 15.688 | 1.19 | −0.688 | 0.21i | 7.990 | 49.57 | 4.04 | −110.48 | −263.23 | yes |
| 5.0 | 15.916 | 2.34 | −0.935 | 0.21i | 7.943 | 49.28 | 3.12 | −112.23 | −265.84 | yes |
| 7.0 | 16.219 | 4.39 | −1.224 | 0.21i | 7.883 | 48.90 | 1.92 | −114.54 | −269.27 | yes |
| 9.5 | 16.598 | 7.66 | −1.531 | 0.21i | 7.813 | 48.47 | 0.49 | −117.29 | −273.37 | yes |

Modes that are imaginary or under 0.1 THz are left out of the sums, and take their entropy with them. So the fit uses the longest run of volumes round the static one in which a real lowest mode keeps a third of its frequency, the share that is left out changes by under 0.05%, the cell relaxed, and the results lie on smooth curves.

The static energy is fitted by a third-order Birch–Murnaghan curve, which gives the calculated pressures within 0.01 GPa, and the phonons' free energy by a parabola, which misses it at 300 K by at most 0.010 meV per atom. Their sum F is least at the equilibrium volume. There B = V·∂²F/∂V², α = (∂s/∂V)/B with s the entropy, and Cp = Cv + T·V·B·α².

| T (K) | Volume (Å³/atom) | B (GPa) | α volume (10⁻⁶/K) | The same to first order | Cp (J/(K mol of atoms)) |
| --- | --- | --- | --- | --- | --- |
| 0 | 15.3163 | 21.4 | 0.0 | 0.0 | 0.000 |
| 50 | 15.3316 | 21.2 | 43.5 | 41.9 | 5.842 |
| 75 | 15.3513 | 21.1 | 58.9 | 56.7 | 8.993 |
| 100 | 15.3764 | 20.9 | 69.7 | 66.6 | 11.630 |
| 125 | 15.4045 | 20.7 | 77.5 | 73.6 | 13.803 |
| 150 | 15.4355 | 20.4 | 83.4 | 78.6 | 15.603 |
| 200 | 15.5035 | 20.0 | 91.7 | 84.9 | 18.343 |
| 250 | 15.5774 | 19.5 | 97.3 | 88.5 | 20.250 |
| 300 | 15.6547 | 19.0 | 101.7 | 90.6 | 21.601 |
| 350 | 15.7360 | 18.5 | 105.3 | 92.0 | 22.588 |
| 400 | 15.8207 | 18.0 | 108.6 | 92.9 | 23.335 |
| 450 | 15.9079 | 17.5 | 111.7 | 93.6 | 23.922 |
| 500 | 15.9981 | 17.0 | 114.7 | 94.1 | 24.401 |
| 600 | 16.1877 | 16.1 | 120.8 | 94.7 | 25.159 |
| 700 | 16.3892 | 15.1 | 127.0 | none | 25.766 |

By 800 K the least free energy has left the volumes in the fit, and no value is given.

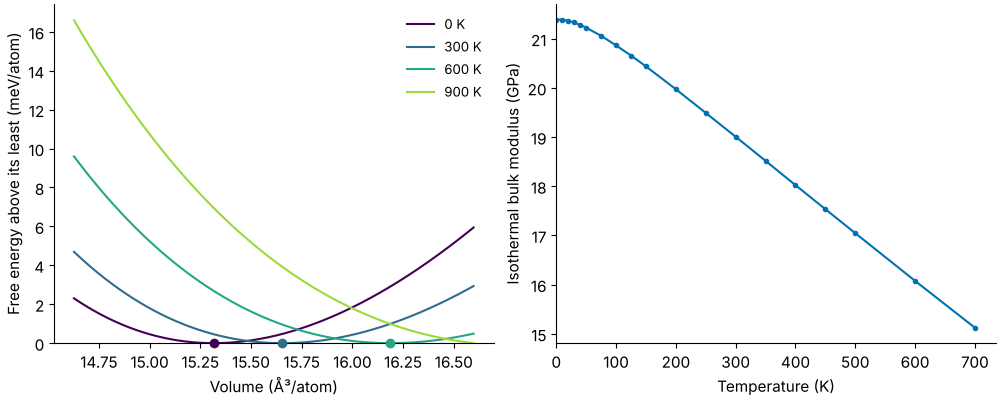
The fitted quasi-harmonic free energy of S8 against volume, each curve measured from its own lowest value, with a dot on each minimum that lies inside the range (left). The bulk modulus is the curvature at the minimum (right).

#### Error bars

The first-order calculation was repeated with a supercell of 1176 atoms, a mesh of 10×6×4 and strains of ±1.0%. Its lowest mode is 0.36i THz. At 300 K the two runs give the following.

| Run | α along a (10⁻⁶/K) | along b | along c | α volume | γ = αBV/Cv | Static B (GPa) | Cp (J/(K mol of atoms)) | Entropy (J/(K mol of atoms)) |
| --- | --- | --- | --- | --- | --- | --- | --- | --- |
| Main | 34.30 | 21.36 | 26.59 | 90.62 | 0.87 | 22.19 | 21.49 | 27.61 |
| Repeated | 34.50 | 21.47 | 26.15 | 90.75 | 0.88 | 22.20 | 21.49 | 27.63 |

The fit over volume was repeated without an outer volume.

| Fit | B (GPa) | α volume (10⁻⁶/K) |
| --- | --- | --- |
| All volumes | 19.01 | 101.66 |
| Without the smallest | 18.99 | 101.73 |
| Without the largest | 18.95 | 102.23 |

| Value | Source | Arithmetic | Change |
| --- | --- | --- | --- |
| Volume expansion, first order (10⁻⁶/K) | supercell, mesh and strain | 90.75 − 90.62 | 0.13 |
| Volume expansion, first order (10⁻⁶/K) | the two theories | 101.66 − 90.62 | 11.04 |
| Volume expansion, quasi-harmonic over volume (10⁻⁶/K) | the two theories | 90.62 − 101.66 | −11.04 |
| Volume expansion, quasi-harmonic over volume (10⁻⁶/K) | the fit's range | 102.23 − 101.66 | 0.57 |
| Grüneisen parameter, αBV/Cv | supercell, mesh and strain | 0.88 − 0.87 | 0.01 |
| Grüneisen parameter, αBV/Cv | the two theories | 11.04 × 0.0097, which is BV/Cv in 10⁶ K | 0.11 |
| Cp (J/(K mol of atoms)) | supercell, mesh and strain | 21.49 − 21.49 | 0.00 |
| Cp (J/(K mol of atoms)) | the expansion's bar | 2 × 11.04/90.62 × 0.51, which is Cp − Cv | 0.12 |
| Vibrational entropy (J/(K mol of atoms)) | supercell, mesh and strain | 27.63 − 27.61 | 0.02 |
| Static bulk modulus (GPa) | supercell, mesh and strain | 22.20 − 22.19 | 0.01 |
| Bulk modulus, quasi-harmonic over volume (GPa) | the fit's range | 18.95 − 19.01 | −0.06 |

A value's bar is the root of the sum of the squares of its changes, and at least one in the last place that is printed.

### The polymorph's values

| At 300 K | Value | Error bar | The bar covers |
| --- | --- | --- | --- |
| Volume expansion, first order (10⁻⁶/K) | 90.6 | ±11.0 | supercell, mesh and strain; the two theories |
| Volume expansion, quasi-harmonic over volume (10⁻⁶/K) | 101.7 | ±11.1 | the two theories; the fit's range |
| Grüneisen parameter, αBV/Cv | 0.87 | ±0.11 | supercell, mesh and strain; the two theories |
| Cp (J/(K mol of atoms)) | 21.49 | ±0.12 | supercell, mesh and strain; the expansion's bar |
| Vibrational entropy (J/(K mol of atoms)) | 27.61 | ±0.02 | supercell, mesh and strain |
| Static bulk modulus (GPa) | 22.2 | ±0.1 | supercell, mesh and strain |
| Bulk modulus, quasi-harmonic over volume (GPa) | 19.0 | ±0.1 | the fit's range |
| Cp (J/(g K)) | 0.524 | ±0.003 | supercell, mesh and strain; the expansion's bar |
| Debye temperature of the hot limit, from the mean square frequency (K) | 606 | not calculated | nothing |

The linear expansion of S8 at 300 K, to first order and in 10⁻⁶/K, is:

| Run | Along a | Along b | Along c | Least principal value | Middle | Greatest |
| --- | --- | --- | --- | --- | --- | --- |
| Main | 34.3 | 21.4 | 26.6 | 15.0 | 35.6 | 40.0 |
| Repeated with other settings | 34.5 | 21.5 | 26.1 | 14.6 | 35.7 | 40.4 |

As a test, six supercells were drawn from the harmonic phonons' own distribution of displacements, with zero-point motion. This is the rms force that the harmonic constants miss in them, as a share of the whole, at the first of 100, 300 and 600 K where it passes 40%. The test's supercell is smaller than the phonons', and has harmonic constants of its own. A large share need not shift an element's mean frequency much.

| T (K) | All atoms of S8 | F | Ga | Sb |
| --- | --- | --- | --- | --- |
| 600 | 49% | 49% | 39% | 53% |

No bar covers anharmonicity beyond the quasi-harmonic level or the functional's error. With the force constants interpolated between the supercell's own wave vectors, S8 has imaginary modes down to 0.25i THz, which are left out of any sum that meets them. At q = (−1/15, 1/15, 1/15) in the conventional cell's reciprocal axes, interpolation gives 0.25i THz, and a supercell that holds that wave vector gives 0.27 THz. So that mode is an artefact of the interpolation. In S8 49% of the rms force at 600 K isn't harmonic, so its values at that temperature and above are rough. No separate long-range electric term is added to the phonons, so the splitting of longitudinal from transverse optical modes is missing at Γ and rough near it. Values above room temperature assume that the phase survives.

## Thermal conductivity of the lattice of polymorph S8

The phonons here are calculated in the learned interatomic potential that was used for the structure search.

Phonons carry heat in two ways. Each mode travels as a particle until it is scattered, which gives κ = Σ c·v·v·τ/V from its heat capacity c, group velocity v and lifetime τ. Where branches lie closer together than their widths, heat also passes between them like a wave. That second part, the coherence, comes from the terms of the Green–Kubo formula that join two different branches at one wave vector, each weighted by a Lorentzian of their difference in frequency with the sum of their widths. It is negligible in simple crystals, but its share grows with temperature, and it can dominate in large or soft cells. Both need the modes' widths, and so the cubic part of the energy.

### Polymorph S8

The structure (28 atoms in the primitive cell) is at rest in the potential, and its harmonic constants come from a supercell of 2688 atoms.

#### How anharmonic it is

Six supercells were drawn at each temperature from the harmonic phonons' own distribution of displacements, with zero-point motion and without modes under 0.3 THz. The measure is the rms of the force that the harmonic constants miss, over the rms of the whole force. The test's supercell is smaller than the phonons', and has harmonic constants of its own. Perturbation theory is taken here to be rough where that passes 0.4.

| T (K) | All atoms | F | Ga | Sb |
| --- | --- | --- | --- | --- |
| 100 | 0.204 | 0.199 | 0.211 | 0.210 |
| 300 | 0.354 | 0.350 | 0.274 | 0.387 |
| 600 | 0.490 | 0.491 | 0.390 | 0.528 |

#### Third-order force constants

Each atom of the primitive cell was moved by ±0.03 Å along each axis, together with each atom within 5.14 Å of it, in a supercell of 140 atoms. That took 40,248 supercells. From the force F on a third atom, Φ = −[F(+,+) − F(+,−) − F(−,+) + F(−,−)]/(4h²), where h is the step. The constants were kept for the 22,078 ordered sets of three atoms, the first in the primitive cell, that all lie within that range of one another. They should not depend on the order of the three, and averaging over the orders changed them by 0.36%. They should also sum to zero over any one atom, since moving the whole crystal costs nothing. The cut-off breaks that rule slightly, and restoring it changed them by 0.88%.

#### Widths

A mode decays into two others, or merges with one, at a rate given by the golden rule, and its width is that rate over 2π. The sum runs over a mesh of 200 wave vectors, of which 102 are distinct, with tetrahedra for the conservation of energy. Natural isotopes add a width that doesn't depend on temperature. Widths here are full widths in THz, and a lifetime is τ = 1/(2π × width). These are the optical modes at Γ. The rule fails for a mode that is wider than its frequency, and overstates the isotopes' width in a flat branch. No separate long-range electric term is added to the phonons, so the splitting of longitudinal from transverse optical modes is missing at Γ and rough near it.

| Mode | THz | Width at 100 K | 300 K | 600 K | From isotopes | Lifetime at 300 K (ps) |
| --- | --- | --- | --- | --- | --- | --- |
| 4 | 1.07 | 0.0281 | 0.0920 | 0.1860 | 0.0000 | 1.73 |
| 5 | 1.30 | 0.0400 | 0.1325 | 0.2683 | 0.0000 | 1.20 |
| 6 | 1.48 | 0.0432 | 0.1421 | 0.2876 | 0.0000 | 1.12 |
| 7 | 1.52 | 0.0218 | 0.0754 | 0.1538 | 0.0000 | 2.11 |
| 8 | 1.68 | 0.0299 | 0.1000 | 0.2031 | 0.0001 | 1.59 |
| 9 | 1.82 | 0.0291 | 0.1012 | 0.2071 | 0.0001 | 1.57 |
| 10 | 1.88 | 0.0393 | 0.1302 | 0.2639 | 0.0001 | 1.22 |
| 11 | 2.04 | 0.0379 | 0.1285 | 0.2617 | 0.0001 | 1.24 |
| 12 | 2.11 | 0.0349 | 0.1218 | 0.2497 | 0.0001 | 1.31 |
| 13 | 2.40 | 0.0466 | 0.1541 | 0.3127 | 0.0000 | 1.03 |
| 14 | 2.50 | 0.0586 | 0.1923 | 0.3899 | 0.0002 | 0.827 |
| 15 | 2.52 | 0.0668 | 0.2145 | 0.4335 | 0.0002 | 0.741 |
| 16 | 2.54 | 0.0434 | 0.1509 | 0.3083 | 0.0001 | 1.05 |
| 17 | 2.89 | 0.0623 | 0.2060 | 0.4179 | 0.0000 | 0.773 |
| 18 | 3.01 | 0.0735 | 0.2368 | 0.4788 | 0.0001 | 0.672 |
| 19 | 3.08 | 0.0695 | 0.2338 | 0.4757 | 0.0001 | 0.680 |
| 20 | 3.24 | 0.0972 | 0.3183 | 0.6465 | 0.0001 | 0.500 |
| 21 | 3.42 | 0.0753 | 0.2600 | 0.5309 | 0.0000 | 0.612 |
| 22 | 3.50 | 0.1042 | 0.3429 | 0.6969 | 0.0000 | 0.464 |
| 23 | 3.76 | 0.0839 | 0.2842 | 0.5808 | 0.0001 | 0.560 |
| 24 | 3.78 | 0.0859 | 0.2921 | 0.5966 | 0.0001 | 0.545 |
| 25 | 3.94 | 0.1218 | 0.3881 | 0.7854 | 0.0000 | 0.410 |
| 26 | 4.22 | 0.0946 | 0.3066 | 0.6213 | 0.0001 | 0.519 |
| 27 | 4.31 | 0.0780 | 0.2805 | 0.5776 | 0.0001 | 0.567 |
| 28 | 4.56 | 0.0950 | 0.3050 | 0.6185 | 0.0001 | 0.522 |
| 29 | 4.78 | 0.0974 | 0.3211 | 0.6556 | 0.0002 | 0.495 |
| 30 | 4.81 | 0.1160 | 0.3858 | 0.7871 | 0.0001 | 0.412 |
| 31 | 5.11 | 0.0809 | 0.2763 | 0.5666 | 0.0002 | 0.576 |
| 32 | 5.24 | 0.0955 | 0.3309 | 0.6824 | 0.0002 | 0.481 |
| 33 | 5.50 | 0.1045 | 0.3430 | 0.6979 | 0.0000 | 0.464 |
| 34 | 5.65 | 0.0854 | 0.2885 | 0.5920 | 0.0001 | 0.552 |
| 35 | 5.87 | 0.0906 | 0.3172 | 0.6544 | 0.0001 | 0.502 |
| 36 | 5.92 | 0.0804 | 0.2801 | 0.5764 | 0.0001 | 0.568 |
| 37 | 6.06 | 0.0902 | 0.3114 | 0.6430 | 0.0006 | 0.510 |
| 38 | 6.19 | 0.0844 | 0.2820 | 0.5777 | 0.0006 | 0.563 |
| 39 | 6.27 | 0.0704 | 0.2409 | 0.4968 | 0.0004 | 0.660 |
| 40 | 6.50 | 0.0799 | 0.2517 | 0.5118 | 0.0001 | 0.632 |
| 41 | 6.68 | 0.0828 | 0.2781 | 0.5715 | 0.0001 | 0.572 |
| 42 | 6.73 | 0.1019 | 0.3267 | 0.6668 | 0.0000 | 0.487 |
| 43 | 6.84 | 0.0662 | 0.2076 | 0.4218 | 0.0001 | 0.766 |
| 44 | 7.05 | 0.0666 | 0.2174 | 0.4454 | 0.0002 | 0.731 |
| 45 | 7.13 | 0.0802 | 0.2608 | 0.5333 | 0.0001 | 0.610 |
| 46 | 7.31 | 0.0903 | 0.2932 | 0.6000 | 0.0002 | 0.542 |
| 47 | 7.57 | 0.1027 | 0.3222 | 0.6583 | 0.0005 | 0.493 |
| 48 | 7.71 | 0.0756 | 0.2416 | 0.4953 | 0.0002 | 0.658 |
| 49 | 7.88 | 0.0911 | 0.2673 | 0.5396 | 0.0004 | 0.595 |
| 50 | 8.13 | 0.0970 | 0.2965 | 0.6015 | 0.0012 | 0.535 |
| 51 | 8.16 | 0.1143 | 0.3654 | 0.7488 | 0.0003 | 0.435 |
| 52 | 8.33 | 0.0958 | 0.2916 | 0.5913 | 0.0004 | 0.545 |
| 53 | 8.48 | 0.1009 | 0.3055 | 0.6190 | 0.0002 | 0.521 |
| 54 | 8.73 | 0.1816 | 0.5449 | 1.1031 | 0.0005 | 0.292 |
| 55 | 8.95 | 0.1087 | 0.3194 | 0.6466 | 0.0009 | 0.497 |
| 56 | 9.04 | 0.1134 | 0.3377 | 0.6844 | 0.0008 | 0.470 |
| 57 | 9.16 | 0.2016 | 0.5892 | 1.1889 | 0.0006 | 0.270 |
| 58 | 9.35 | 0.2281 | 0.6309 | 1.2616 | 0.0003 | 0.252 |
| 59 | 10.01 | 0.2081 | 0.5928 | 1.1922 | 0.0007 | 0.268 |
| 60 | 10.34 | 0.1797 | 0.4823 | 0.9644 | 0.0000 | 0.330 |
| 61 | 10.75 | 0.2027 | 0.5832 | 1.1764 | 0.0010 | 0.272 |
| 62 | 11.01 | 0.2774 | 0.7414 | 1.4808 | 0.0008 | 0.214 |
| 63 | 11.40 | 0.2111 | 0.5759 | 1.1548 | 0.0001 | 0.276 |
| 64 | 11.96 | 0.2983 | 0.7738 | 1.5421 | 0.0000 | 0.206 |
| 65 | 12.32 | 0.3867 | 0.9206 | 1.8012 | 0.0000 | 0.173 |
| 66 | 12.59 | 0.2342 | 0.5905 | 1.1690 | 0.0002 | 0.269 |
| 67 | 14.25 | 0.2404 | 0.5533 | 1.0768 | 0.0003 | 0.287 |
| 68 | 14.28 | 0.2847 | 0.6509 | 1.2633 | 0.0033 | 0.243 |
| 69 | 15.02 | 0.2947 | 0.6340 | 1.2162 | 0.0026 | 0.250 |
| 70 | 15.36 | 0.3404 | 0.6833 | 1.2917 | 0.0009 | 0.233 |
| 71 | 15.78 | 0.2490 | 0.5406 | 1.0406 | 0.0007 | 0.294 |
| 72 | 15.87 | 0.2422 | 0.5006 | 0.9492 | 0.0009 | 0.317 |
| 73 | 16.09 | 0.0735 | 0.2029 | 0.4044 | 0.0001 | 0.784 |
| 74 | 16.33 | 0.0586 | 0.1588 | 0.3168 | 0.0001 | 1.00 |
| 75 | 16.43 | 0.0720 | 0.1713 | 0.3346 | 0.0003 | 0.927 |
| 76 | 16.64 | 0.0397 | 0.1101 | 0.2199 | 0.0004 | 1.44 |
| 77 | 17.10 | 0.1421 | 0.3149 | 0.6053 | 0.0002 | 0.505 |
| 78 | 17.33 | 0.0629 | 0.1764 | 0.3522 | 0.0002 | 0.901 |
| 79 | 17.80 | 0.2199 | 0.4459 | 0.8403 | 0.0000 | 0.357 |
| 80 | 18.21 | 0.1206 | 0.2467 | 0.4643 | 0.0002 | 0.645 |
| 81 | 18.58 | 0.1696 | 0.3131 | 0.5770 | 0.0004 | 0.508 |
| 82 | 18.62 | 0.1101 | 0.2227 | 0.4175 | 0.0004 | 0.713 |
| 83 | 19.06 | 0.0955 | 0.1925 | 0.3602 | 0.0002 | 0.826 |
| 84 | 19.52 | 0.4208 | 0.7202 | 1.3018 | 0.0000 | 0.221 |

Over the whole mesh at 300 K, with the branches numbered by frequency and the means weighted by heat capacity:

| Branch | Mean THz | Heat capacity (kJ/(m³ K)) | Mean speed (km/s) | Mean width (THz) | Particle conductivity (mW/(m K)) |
| --- | --- | --- | --- | --- | --- |
| 1 | 0.77 | 32.3 | 1.018 | 0.0952 | 62.5 |
| 2 | 0.99 | 32.3 | 0.968 | 0.0931 | 55.4 |
| 3 | 1.16 | 32.3 | 0.743 | 0.1087 | 23.6 |
| 4 | 1.31 | 32.4 | 0.649 | 0.1260 | 8.1 |
| 5 | 1.47 | 32.4 | 0.686 | 0.1240 | 9.6 |
| 6 | 1.61 | 32.3 | 0.577 | 0.1230 | 6.6 |
| 7 | 1.73 | 32.3 | 0.498 | 0.1276 | 4.8 |
| 8 | 1.85 | 32.3 | 0.507 | 0.1232 | 4.7 |
| 9 | 1.98 | 32.3 | 0.463 | 0.1317 | 3.7 |
| 10 | 2.09 | 32.2 | 0.491 | 0.1381 | 3.9 |
| 11 | 2.19 | 32.2 | 0.431 | 0.1453 | 2.9 |
| 12 | 2.29 | 32.2 | 0.466 | 0.1548 | 3.2 |
| 13 | 2.40 | 32.1 | 0.436 | 0.1661 | 2.7 |
| 14 | 2.51 | 32.1 | 0.414 | 0.1865 | 2.0 |
| 15 | 2.59 | 32.1 | 0.420 | 0.1954 | 2.2 |
| 16 | 2.71 | 32.0 | 0.389 | 0.1944 | 1.8 |
| 17 | 2.82 | 32.0 | 0.369 | 0.2053 | 1.5 |
| 18 | 2.93 | 31.9 | 0.426 | 0.2152 | 2.0 |
| 19 | 3.06 | 31.9 | 0.404 | 0.2293 | 1.5 |
| 20 | 3.22 | 31.8 | 0.398 | 0.2309 | 1.4 |
| 21 | 3.35 | 31.8 | 0.437 | 0.2449 | 1.6 |
| 22 | 3.50 | 31.7 | 0.531 | 0.2773 | 2.1 |
| 23 | 3.66 | 31.6 | 0.553 | 0.2943 | 2.1 |
| 24 | 3.80 | 31.5 | 0.509 | 0.2897 | 1.9 |
| 25 | 3.97 | 31.5 | 0.656 | 0.2896 | 3.0 |
| 26 | 4.20 | 31.3 | 0.634 | 0.2877 | 2.9 |
| 27 | 4.42 | 31.2 | 0.602 | 0.2973 | 2.5 |
| 28 | 4.62 | 31.1 | 0.491 | 0.3150 | 1.6 |
| 29 | 4.79 | 31.0 | 0.496 | 0.3265 | 1.5 |
| 30 | 4.93 | 30.9 | 0.461 | 0.3230 | 1.3 |
| 31 | 5.11 | 30.8 | 0.531 | 0.3191 | 1.7 |
| 32 | 5.27 | 30.7 | 0.532 | 0.3475 | 1.6 |
| 33 | 5.44 | 30.6 | 0.514 | 0.3183 | 1.6 |
| 34 | 5.61 | 30.4 | 0.423 | 0.3017 | 1.2 |
| 35 | 5.75 | 30.3 | 0.450 | 0.2870 | 1.4 |
| 36 | 5.90 | 30.2 | 0.505 | 0.2897 | 1.7 |
| 37 | 6.06 | 30.1 | 0.419 | 0.2856 | 1.2 |
| 38 | 6.18 | 30.0 | 0.440 | 0.2787 | 1.3 |
| 39 | 6.32 | 29.9 | 0.447 | 0.2651 | 1.6 |
| 40 | 6.51 | 29.7 | 0.457 | 0.2670 | 1.5 |
| 41 | 6.65 | 29.6 | 0.445 | 0.2717 | 1.5 |
| 42 | 6.80 | 29.5 | 0.378 | 0.2938 | 0.9 |
| 43 | 6.93 | 29.4 | 0.351 | 0.2671 | 1.0 |
| 44 | 7.07 | 29.3 | 0.398 | 0.2686 | 1.1 |
| 45 | 7.22 | 29.1 | 0.358 | 0.2846 | 0.9 |
| 46 | 7.37 | 29.0 | 0.435 | 0.2846 | 1.2 |
| 47 | 7.51 | 28.9 | 0.446 | 0.3064 | 1.2 |
| 48 | 7.65 | 28.8 | 0.427 | 0.2780 | 1.2 |
| 49 | 7.85 | 28.6 | 0.411 | 0.3120 | 1.0 |
| 50 | 8.04 | 28.4 | 0.448 | 0.3037 | 1.2 |
| 51 | 8.20 | 28.2 | 0.425 | 0.3217 | 1.0 |
| 52 | 8.37 | 28.1 | 0.363 | 0.3468 | 0.7 |
| 53 | 8.52 | 27.9 | 0.363 | 0.3502 | 0.7 |
| 54 | 8.68 | 27.8 | 0.446 | 0.3818 | 1.0 |
| 55 | 8.86 | 27.6 | 0.476 | 0.3926 | 1.1 |
| 56 | 9.03 | 27.4 | 0.444 | 0.5074 | 0.9 |
| 57 | 9.21 | 27.2 | 0.455 | 0.5545 | 0.8 |
| 58 | 9.44 | 27.0 | 0.437 | 0.5148 | 0.7 |
| 59 | 10.09 | 26.3 | 0.505 | 0.5929 | 0.7 |
| 60 | 10.54 | 25.8 | 0.493 | 0.6461 | 0.7 |
| 61 | 10.78 | 25.5 | 0.573 | 0.6220 | 0.8 |
| 62 | 11.01 | 25.3 | 0.529 | 0.6390 | 0.7 |
| 63 | 11.48 | 24.7 | 0.819 | 0.6164 | 1.7 |
| 64 | 12.12 | 24.0 | 0.604 | 0.8169 | 0.8 |
| 65 | 12.48 | 23.6 | 0.560 | 0.5723 | 0.9 |
| 66 | 12.86 | 23.1 | 1.024 | 0.7139 | 2.3 |
| 67 | 13.87 | 21.9 | 1.309 | 0.5901 | 4.0 |
| 68 | 14.32 | 21.4 | 0.658 | 0.6230 | 0.9 |
| 69 | 14.78 | 20.8 | 0.702 | 0.6215 | 1.0 |
| 70 | 15.23 | 20.3 | 0.541 | 0.6033 | 1.0 |
| 71 | 15.75 | 19.7 | 0.474 | 0.4548 | 0.7 |
| 72 | 16.08 | 19.3 | 0.342 | 0.5349 | 0.3 |
| 73 | 16.42 | 18.9 | 0.907 | 0.1984 | 5.9 |
| 74 | 16.68 | 18.6 | 0.690 | 0.1558 | 3.5 |
| 75 | 16.93 | 18.3 | 0.643 | 0.2443 | 2.7 |
| 76 | 17.12 | 18.0 | 0.606 | 0.2734 | 2.3 |
| 77 | 17.38 | 17.7 | 0.570 | 0.2317 | 1.9 |
| 78 | 17.68 | 17.4 | 0.528 | 0.3268 | 1.4 |
| 79 | 18.22 | 16.8 | 0.547 | 0.2581 | 1.4 |
| 80 | 18.43 | 16.5 | 0.460 | 0.2325 | 1.2 |
| 81 | 18.65 | 16.3 | 0.513 | 0.2264 | 1.3 |
| 82 | 18.91 | 16.0 | 0.459 | 0.2013 | 1.5 |
| 83 | 19.13 | 15.7 | 0.480 | 0.2017 | 1.9 |
| 84 | 19.64 | 15.1 | 0.536 | 0.5867 | 0.7 |

The heat capacity comes to 2.30 MJ/(m³ K), and the last column to 0.301 W/(m K). The mean mode moves at 0.52 km/s and has a width of 0.31 THz, against a mean spacing between branches of 19.99/84 = 0.24 THz. Weighted by the particle conductivity, the median speed is 1.15 km/s, the median lifetime 1.5 ps and the median mean free path 1.5 nm.

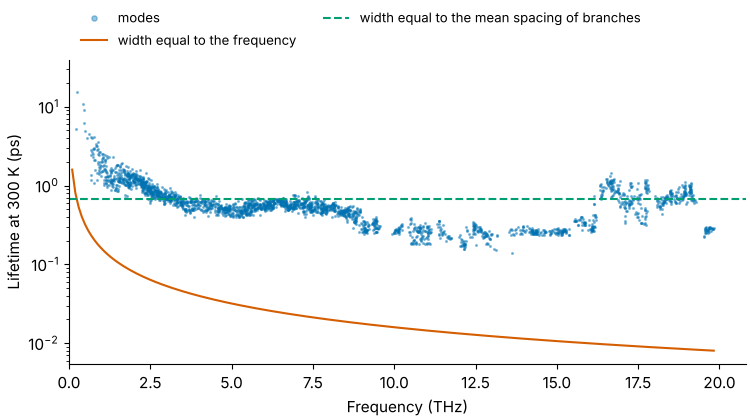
The lifetimes at 300 K of 2,500 modes of S8, picked at random from the mesh's distinct wave vectors. Modes below the dashed line overlap their neighbours, as do some above it where branches crowd. Below the solid line a mode would hardly oscillate, and none of those drawn lies there.

#### The conductivity

Conductivities are in W/(m K). x, y and z are the Cartesian axes in which the conventional cell's unit vectors are a = (1.000, 0.000, 0.000), b = (−0.128, 0.992, 0.000), c = (−0.168, −0.378, 0.910).

| T (K) | xx | yy | zz | yz | xz | xy | Mean as particles | Mean between branches | Mean in total | Width ÷ frequency, capped at 100%, mean by heat capacity |
| --- | --- | --- | --- | --- | --- | --- | --- | --- | --- | --- |
| 50 | 1.695 | 1.453 | 1.717 | −0.118 | 0.158 | 0.065 | 1.563 | 0.059 | 1.622 | 1.0% |
| 100 | 0.968 | 0.865 | 1.073 | −0.032 | 0.081 | 0.007 | 0.771 | 0.198 | 0.969 | 2.0% |
| 150 | 0.818 | 0.765 | 0.964 | −0.005 | 0.058 | −0.012 | 0.536 | 0.313 | 0.849 | 3.0% |
| 200 | 0.770 | 0.745 | 0.939 | 0.006 | 0.046 | −0.023 | 0.421 | 0.397 | 0.818 | 3.9% |
| 300 | 0.737 | 0.742 | 0.932 | 0.014 | 0.033 | −0.034 | 0.301 | 0.503 | 0.804 | 5.6% |
| 400 | 0.723 | 0.743 | 0.933 | 0.017 | 0.027 | −0.038 | 0.234 | 0.566 | 0.800 | 7.3% |
| 500 | 0.716 | 0.744 | 0.933 | 0.019 | 0.024 | −0.040 | 0.191 | 0.606 | 0.797 | 9.1% |
| 600 | 0.711 | 0.745 | 0.933 | 0.019 | 0.022 | −0.040 | 0.161 | 0.635 | 0.796 | 10.8% |
| 750 | 0.709 | 0.746 | 0.932 | 0.019 | 0.020 | −0.039 | 0.130 | 0.665 | 0.796 | 13.4% |
| 900 | 0.709 | 0.749 | 0.931 | 0.018 | 0.020 | −0.038 | 0.109 | 0.687 | 0.796 | 16.1% |

At 300 K the principal values are 0.701, 0.773 and 0.938, and the terms between branches give 63% of the mean. From 300 to 600 K the mean goes as T to the power −0.01, where particles with a classical heat capacity would give −1. The value at 50 K hangs on few modes, and is the least sure.

With the heat capacity C, the mean conductivity gives the diffusivity κ/C, which sets how fast a change of temperature spreads, and the effusivity √(κC), which sets how much heat a surface takes up.

| T (K) | κ (W/(m K)) | C (MJ/(m³ K)) | Diffusivity (mm²/s) | Effusivity (W √s/(m² K)) |
| --- | --- | --- | --- | --- |
| 100 | 0.969 | 1.25 | 0.773 | 1100 |
| 300 | 0.804 | 2.30 | 0.350 | 1360 |
| 600 | 0.796 | 2.60 | 0.306 | 1440 |

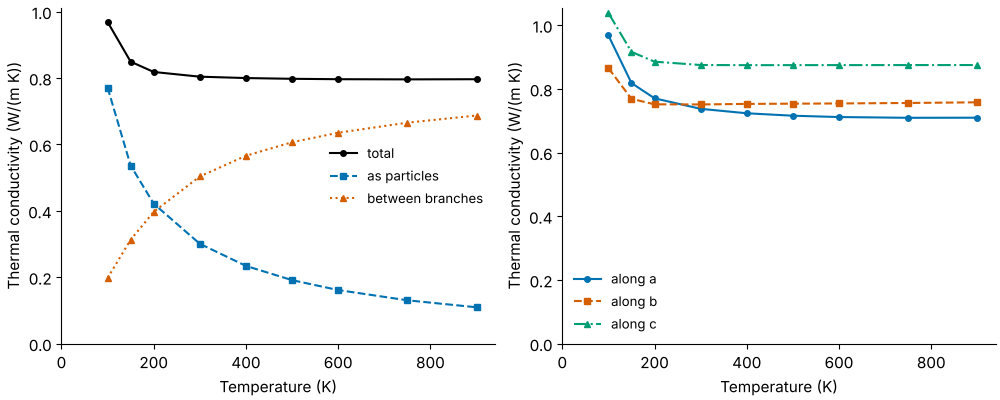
The lattice's thermal conductivity of S8, from the first run (on a mesh, with Lorentzian lines), as the mean over directions with its two parts (left), and in total along the conventional cell's axes (right).

#### Which phonons carry it

| Frequency (THz) | Particle conductivity at 300 K (mW/(m K)) |
| --- | --- |
| 0.00 to 1.00 | 129.8 |
| 1.00 to 2.00 | 49.3 |
| 2.00 to 2.99 | 22.7 |
| 2.99 to 3.99 | 12.3 |
| 3.99 to 4.99 | 10.8 |
| 4.99 to 5.99 | 9.2 |
| 5.99 to 6.98 | 9.0 |
| 6.98 to 7.98 | 7.2 |
| 7.98 to 8.98 | 5.3 |
| 8.98 to 9.98 | 2.4 |
| 9.98 to 10.98 | 2.6 |
| 10.98 to 11.97 | 2.1 |
| 11.97 to 12.97 | 3.2 |
| 12.97 to 13.97 | 3.6 |
| 13.97 to 14.97 | 3.1 |
| 14.97 to 15.96 | 1.9 |
| 15.96 to 16.96 | 13.3 |
| 16.96 to 17.96 | 4.9 |
| 17.96 to 18.96 | 4.6 |
| 18.96 to 19.96 | 3.1 |

| Mean free path up to (nm) | Share of the particle conductivity |
| --- | --- |
| 0.12 | 0.7% |
| 0.24 | 6.6% |
| 0.48 | 24.1% |
| 0.96 | 40.3% |
| 1.9 | 54.8% |
| 3.9 | 63.1% |
| 7.7 | 72.1% |
| 15 | 82.6% |
| 31 | 92.0% |

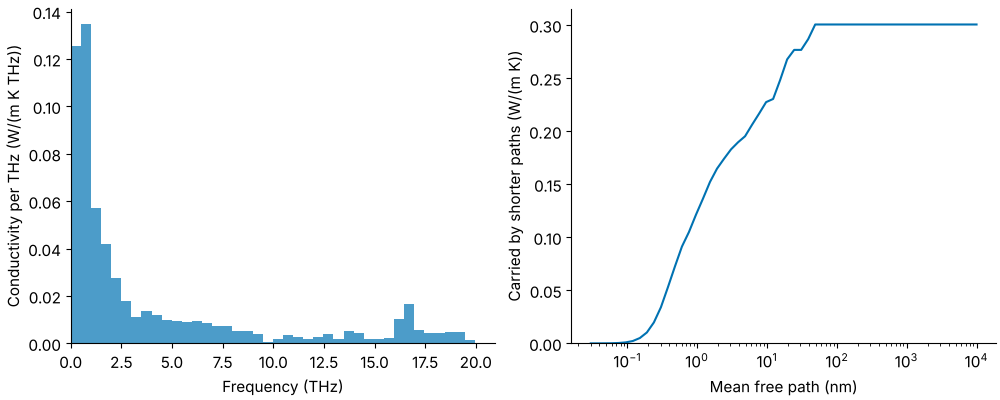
Which phonons of S8 carry the particle part of the conductivity at 300 K, by frequency (left) and accumulated over mean free path (right). Half of it comes from under 1.3 THz, and half from paths shorter than 1.5 nm.

Walls a distance L apart add a rate of about v/L to each mode. This is the mean conductivity with them, taking the terms between branches as unchanged, beside that of an isotopically pure crystal.

| T (K) | Large crystal | L = 10 nm | L = 30 nm | L = 100 nm | L = 1,000 nm | No isotopes |
| --- | --- | --- | --- | --- | --- | --- |
| 100 | 0.969 | 0.575 | 0.707 | 0.832 | 0.947 | 0.969 |
| 300 | 0.804 | 0.724 | 0.761 | 0.786 | 0.802 | 0.804 |
| 600 | 0.796 | 0.769 | 0.783 | 0.792 | 0.796 | 0.796 |

#### Convergence

At 300 K, as means over directions in W/(m K):

| Run | Wave vectors | Range of the constants (Å) | As particles | Between branches | Total |
| --- | --- | --- | --- | --- | --- |
| Main | 200 | 5.14 | 0.301 | 0.503 | 0.804 |
| Coarser mesh | 84 | 5.14 | 0.269 | 0.497 | 0.766 |
| Coarser mesh and shorter range | 84 | 4.21 | 0.281 | 0.496 | 0.777 |

The runs' differences give an error bar on the mean at 300 K. Where the finer mesh gives more, what a mesh misses is taken to go as its spacing.

| Source | Arithmetic | Change (W/(m K)) |
| --- | --- | --- |
| Mesh, carried on to an endless one | (0.804 − 0.766)/(∛(200/84) − 1) | 0.113 |
| Range of the constants | 0.777 − 0.766 | 0.011 |

The root of the sum of their squares is 0.114 W/(m K).

A finite mesh misses the longest sound waves, and relaxation times treat collisions that keep the crystal momentum as if they resisted the flow. Both tend to make the value too low, and leaving out four-phonon scattering and defects makes it too high.

### The polymorph's values

At 300 K the mean is 0.80 ± 0.11 W/(m K). That bar is the mean's alone, and covers the mesh and the range of the third-order constants, but those constants weren't tested against DFT for S8. It doesn't cover the harmonic supercell's size, four-phonon scattering, the shift of frequencies with temperature or defects, which may matter more.

At 300 K S8 conducts 0.737, 0.751 and 0.875 W/(m K) along its conventional axes a, b and c. Half of its particle part comes from mean free paths under 1.5 nm, and grains of 30 nm would bring the mean down to 0.761 W/(m K).

With the force constants interpolated between the supercell's own wave vectors, S8 has imaginary modes down to 0.25i THz, which are left out of any sum that meets them. At q = (−1/15, 1/15, 1/15) in the conventional cell's reciprocal axes, interpolation gives 0.25i THz, and a supercell that holds that wave vector gives 0.27 THz. So that mode is an artefact of the interpolation. In S8 49% of the rms force at 600 K isn't harmonic, so its values at that temperature and above are rough. No separate long-range electric term is added to the phonons, so the splitting of longitudinal from transverse optical modes is missing at Γ and rough near it. The values are for a perfect crystal, and assume that the phase survives at each temperature.





Further known sources of error: the Lorentzian lines, which overstate the terms between branches; the mesh of k-points or wave vectors.

## Inelastic neutron scattering of polymorph S8

The phonons here are calculated in the learned interatomic potential that was used for the structure search.

A neutron that creates a phonon loses that phonon's energy, so the scattering at each momentum transfer Q maps the spectrum. For one mode of angular frequency ω and eigenvector e, the strength is |Σ b·exp(−Q·U·Q/2)·(Q·e)/√m|²·(n + 1)·ħ/(2ω). Σ runs over the primitive cell's N atoms, b is the natural element's coherent scattering length in pymatgen's table, U the atom's mean square displacement, m its mass and n the mode's occupation. The dynamical matrix is taken at Q with the atoms' positions in its phases, so e already holds the phase factor through which the atoms interfere. S(Q, E) is the sum of the strengths in an energy bin, averaged over the directions of Q, and divided by N and by the bin's width. Modes under 0.1 THz are left out.

### Polymorph S8

The phonons are the learned potential's, from a supercell of 2688 atoms. In each of 40 shells of Q, 0.25 1/Å thick, 100 vectors were drawn at random. The table gives S(Q, E) in thousandths of fm² per meV and atom, averaged over ranges of Q in 1/Å. Empty rows are skipped. Below the optical modes the scattering comes from few of the vectors, and is the least sure. Warming fills the low modes, but its thermal factor also weakens every one-phonon line, so the warm spectrum can lie under the cold one at high energies.

| Energy (meV) | 20 K, Q 0 to 2 | 20 K, Q 2 to 4 | 20 K, Q 4 to 6 | 20 K, Q 6 to 8 | 20 K, Q 8 to 10 | 300 K, Q 2 to 10 |
| --- | --- | --- | --- | --- | --- | --- |
| 0.0 to 2.1 | 1.8 | 11.1 | 51.8 | 58.5 | 82.1 | 264.1 |
| 2.1 to 4.3 | 4.6 | 48.7 | 127.6 | 219.0 | 290.5 | 479.8 |
| 4.3 to 6.4 | 5.8 | 62.2 | 156.7 | 264.7 | 334.6 | 380.7 |
| 6.4 to 8.6 | 5.5 | 57.6 | 138.2 | 258.1 | 318.9 | 279.0 |
| 8.6 to 10.7 | 5.3 | 54.3 | 133.1 | 234.0 | 298.9 | 215.8 |
| 10.7 to 12.9 | 3.9 | 42.7 | 101.9 | 183.9 | 239.7 | 142.4 |
| 12.9 to 15.0 | 2.7 | 31.6 | 77.6 | 133.4 | 175.6 | 97.6 |
| 15.0 to 17.2 | 2.0 | 25.7 | 62.2 | 107.3 | 144.4 | 75.3 |
| 17.2 to 19.3 | 1.6 | 19.9 | 50.7 | 87.0 | 112.7 | 56.9 |
| 19.3 to 21.5 | 2.0 | 25.3 | 59.0 | 106.6 | 138.9 | 63.2 |
| 21.5 to 23.6 | 2.1 | 23.5 | 56.3 | 94.1 | 134.3 | 54.4 |
| 23.6 to 25.8 | 2.5 | 21.1 | 53.3 | 92.9 | 125.1 | 49.9 |
| 25.8 to 27.9 | 2.5 | 18.6 | 44.3 | 74.7 | 107.1 | 37.3 |
| 27.9 to 30.1 | 3.2 | 19.9 | 48.2 | 81.2 | 115.9 | 39.2 |
| 30.1 to 32.2 | 2.8 | 15.7 | 38.4 | 67.6 | 99.4 | 31.7 |
| 32.2 to 34.4 | 2.4 | 13.1 | 31.3 | 55.8 | 80.2 | 25.0 |
| 34.4 to 36.5 | 2.8 | 12.6 | 32.6 | 58.9 | 82.4 | 25.3 |
| 36.5 to 38.7 | 2.2 | 10.6 | 26.7 | 47.7 | 66.2 | 20.5 |
| 38.7 to 40.8 | 0.8 | 3.8 | 10.0 | 18.5 | 25.5 | 8.2 |
| 40.8 to 43.0 | 0.8 | 3.5 | 9.7 | 16.1 | 22.4 | 7.8 |
| 43.0 to 45.1 | 1.4 | 7.2 | 18.2 | 32.3 | 47.4 | 15.7 |
| 45.1 to 47.3 | 0.7 | 4.1 | 11.8 | 21.6 | 29.2 | 10.5 |
| 47.3 to 49.4 | 0.3 | 2.0 | 5.0 | 9.2 | 12.1 | 4.4 |
| 49.4 to 51.6 | 0.6 | 4.8 | 12.2 | 23.2 | 32.8 | 11.0 |
| 51.6 to 53.7 | 0.5 | 4.3 | 10.6 | 19.5 | 28.0 | 9.6 |
| 53.7 to 55.9 | 0.0 | 0.6 | 1.6 | 2.1 | 2.7 | 1.1 |
| 55.9 to 58.0 | 0.2 | 2.3 | 5.4 | 9.1 | 13.7 | 4.8 |
| 58.0 to 60.2 | 0.5 | 3.9 | 10.1 | 15.4 | 24.8 | 8.4 |
| 60.2 to 62.3 | 0.3 | 2.2 | 5.8 | 9.4 | 16.2 | 4.8 |
| 62.3 to 64.5 | 0.5 | 2.7 | 7.3 | 11.7 | 20.4 | 6.0 |
| 64.5 to 66.6 | 1.1 | 3.6 | 10.0 | 16.6 | 27.1 | 8.9 |
| 66.6 to 68.8 | 0.8 | 3.5 | 10.4 | 15.4 | 24.6 | 6.3 |
| 68.8 to 70.9 | 0.9 | 5.0 | 13.1 | 20.9 | 31.6 | 7.7 |
| 70.9 to 73.1 | 0.7 | 4.1 | 10.4 | 17.7 | 26.5 | 6.7 |
| 73.1 to 75.2 | 0.4 | 2.0 | 5.2 | 9.3 | 13.1 | 3.4 |
| 75.2 to 77.4 | 1.1 | 4.6 | 11.4 | 19.5 | 31.6 | 6.8 |
| 77.4 to 79.5 | 1.0 | 4.1 | 10.5 | 17.9 | 25.9 | 6.3 |
| 79.5 to 81.7 | 0.6 | 1.9 | 4.8 | 8.5 | 13.4 | 3.9 |
| 81.7 to 83.8 | 0.1 | 0.3 | 0.6 | 0.9 | 1.8 | 0.5 |

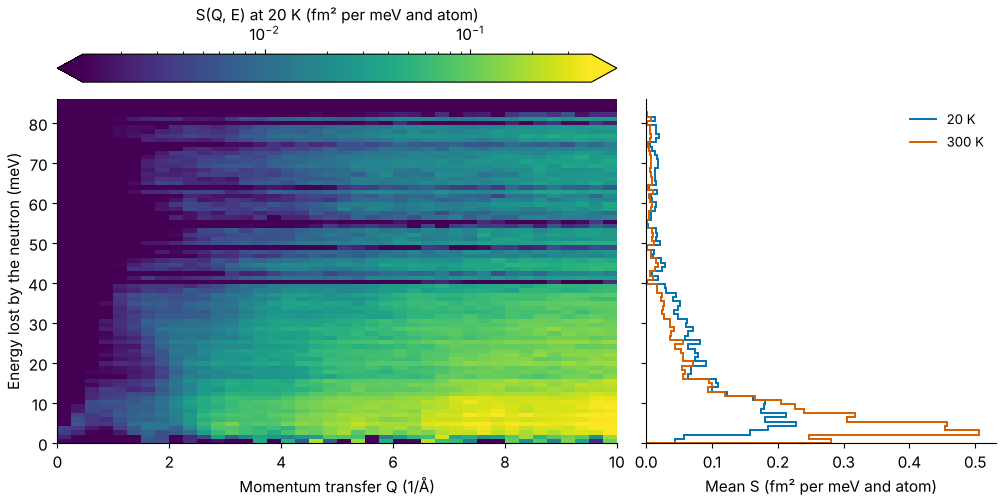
The coherent one-phonon scattering by a powder of S8 at 20 K (left, on a logarithmic scale), and its mean over Q from 2 to 10 1/Å at two temperatures (right). The speckle comes from sampling 100 vectors in each shell of Q.

These are the peaks of the mean spectrum at 20 K. A peak is a bin, 1.07 meV wide, that stands over three combined standard errors above the dip between it and any higher one. The search starts after the first bin that lies wholly above 0.1 THz, and at most the ten highest are listed.

| Energy (meV) | THz | S (fm² per meV and atom) | Standard error of S over ten batches of directions |
| --- | --- | --- | --- |
| 4.8 | 1.17 | 0.2280 | ±0.0059 |
| 7.0 | 1.69 | 0.2122 | ±0.0029 |
| 14.5 | 3.51 | 0.1090 | ±0.0019 |
| 19.9 | 4.81 | 0.0912 | ±0.0015 |
| 25.3 | 6.11 | 0.0823 | ±0.0015 |
| 28.5 | 6.89 | 0.0718 | ±0.0014 |
| 34.9 | 8.45 | 0.0520 | ±0.0007 |
| 37.1 | 8.97 | 0.0456 | ±0.0009 |
| 44.6 | 10.79 | 0.0285 | ±0.0009 |
| 50.0 | 12.09 | 0.0217 | ±0.0005 |

### Limits

As a test, six supercells were drawn from the harmonic phonons' own distribution of displacements, with zero-point motion. This is the rms force that the harmonic constants miss in them, as a share of the whole, at the first of 100, 300 and 600 K where it passes 40%. The test's supercell is smaller than the phonons', and has harmonic constants of its own. A large share need not shift an element's mean frequency much.

| T (K) | All atoms of S8 | F | Ga | Sb |
| --- | --- | --- | --- | --- |
| 600 | 49% | 49% | 39% | 53% |

The bars cover the sampling alone. Incoherent scattering, absorption, scattering by several phonons and the modes' widths are left out, as is which Q and E an instrument can reach. With the force constants interpolated between the supercell's own wave vectors, S8 has imaginary modes down to 0.25i THz, which are left out of any sum that meets them. At q = (−1/15, 1/15, 1/15) in the conventional cell's reciprocal axes, interpolation gives 0.25i THz, and a supercell that holds that wave vector gives 0.27 THz. So that mode is an artefact of the interpolation. In S8 49% of the rms force at 600 K isn't harmonic, so its values at that temperature and above are rough. No separate long-range electric term is added to the phonons, so the splitting of longitudinal from transverse optical modes is missing at Γ and rough near it.

## Powder patterns and thermal motion of polymorph S8

DFT here is VASP in r²SCAN+rVV10.

The phonons here are calculated in the learned interatomic potential that was used for the structure search.

A powder pattern is how a laboratory would recognise the phase. The lines' places follow from the cell by Bragg's law, λ = 2d sin θ, and their strengths from the structure factor F = Σ f·exp(−2π² g·U·g)·exp(2πi g·r), summed over the atoms. Here g is the reciprocal vector of length 1/d, r an atom's place, U its tensor of mean square displacements, and f its scattering strength. For X-rays f starts at the atomic number and falls with sin θ/λ, and for neutrons it's a fixed length, which doesn't grow with the atomic number. Both come from standard tables for neutral, natural atoms. The wavelength is set to λ = 1.5406 Å (copper Kα₁) throughout.

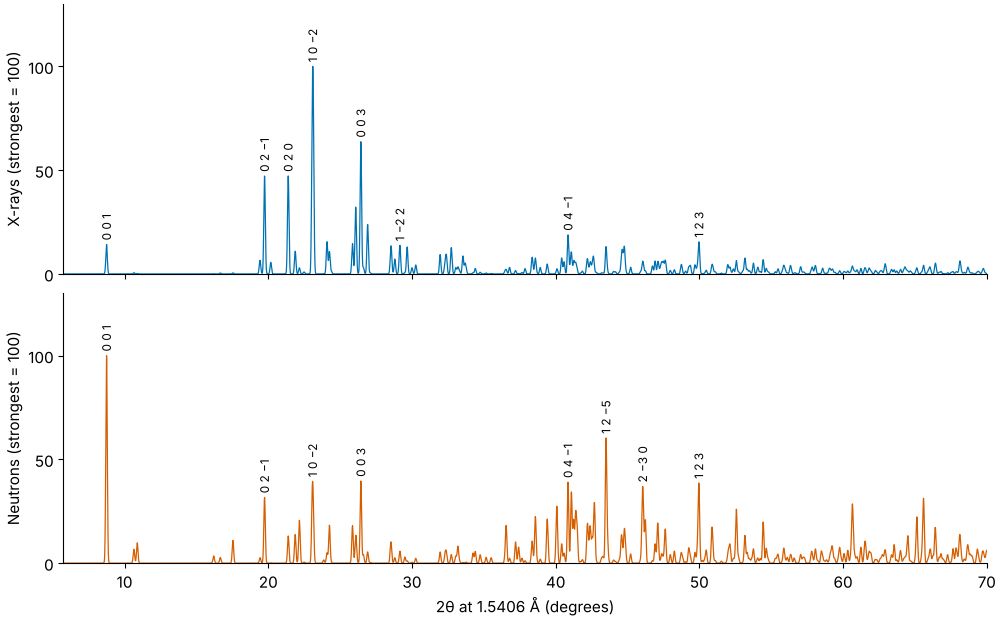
The calculated powder pattern of S8, for X-rays (top) and neutrons (bottom). Lines are given a full width of 0.12°, and some strong peaks are labelled, in the conventional cell of S8, by the reflection that adds the most at their top.

### Polymorph S8

DFT's static cell, in P1, has a = 4.676, b = 9.002 and c = 11.002 Å, with α = 111.2°, β = 99.4° and γ = 97.6°. The thermal strain comes from the learned potential's phonons in twelve strained cells. To first order it is the elastic compliance times Σ E·γ/V, where E is a mode's energy with its zero-point part, γ its Grüneisen tensor and V the volume. At 300 K that gives 1.12%, 0.75% and 0.87% along a, b and c. The cell then has a = 4.728, b = 9.069 and c = 11.097 Å, with α = 110.7°, β = 99.6° and γ = 97.5°, which is 3.1% larger in volume. The fractional coordinates are left as DFT's.

#### Thermal motion

An atom of mass m has U = Σ E·e·e*/(m·ω²), averaged over the mesh's wave vectors and summed over the branches, where E is a mode's energy with its zero-point part and e the atom's part of its eigenvector. These come from the learned potential's harmonic phonons, on a mesh of 14×8×6. A finite mesh misses a little of the longest waves' motion. At 300 K the distinct sites have the following, in Å², with B = 8π²U for the mean.

| Element and Wyckoff letter | x | y | z | Least U | Middle | Greatest | Mean U | B |
| --- | --- | --- | --- | --- | --- | --- | --- | --- |
| F a | 0.0459 | 0.7413 | 0.1738 | 0.0170 | 0.0277 | 0.0458 | 0.0302 | 2.38 |
| F a | 0.0885 | 0.9170 | 0.8395 | 0.0153 | 0.0233 | 0.0749 | 0.0378 | 2.99 |
| F a | 0.4746 | 0.5984 | 0.0422 | 0.0112 | 0.0299 | 0.0495 | 0.0302 | 2.39 |
| F a | 0.0971 | 0.0858 | 0.6889 | 0.0115 | 0.0187 | 0.0253 | 0.0185 | 1.46 |
| F a | 0.9523 | 0.9645 | 0.4055 | 0.0104 | 0.0273 | 0.0296 | 0.0224 | 1.77 |
| F a | 0.4800 | 0.9874 | 0.5419 | 0.0088 | 0.0173 | 0.0247 | 0.0169 | 1.34 |
| F a | 0.5101 | 0.3220 | 0.6722 | 0.0104 | 0.0119 | 0.0181 | 0.0135 | 1.06 |
| F a | 0.3951 | 0.2022 | 0.4274 | 0.0108 | 0.0123 | 0.0174 | 0.0135 | 1.06 |
| F a | 0.9523 | 0.2669 | 0.5475 | 0.0083 | 0.0222 | 0.0290 | 0.0198 | 1.57 |
| F a | 0.7711 | 0.4298 | 0.4030 | 0.0121 | 0.0188 | 0.0257 | 0.0189 | 1.49 |
| F a | 0.6682 | 0.1040 | 0.8155 | 0.0158 | 0.0254 | 0.0689 | 0.0367 | 2.90 |
| F a | 0.6020 | 0.9090 | 0.1802 | 0.0219 | 0.0293 | 0.0475 | 0.0329 | 2.60 |
| F a | 0.8625 | 0.0829 | 0.0354 | 0.0123 | 0.0264 | 0.0561 | 0.0316 | 2.50 |
| F a | 0.9357 | 0.5782 | 0.6924 | 0.0114 | 0.0165 | 0.0213 | 0.0164 | 1.30 |
| F a | 0.4942 | 0.6674 | 0.8313 | 0.0178 | 0.0257 | 0.0435 | 0.0290 | 2.29 |
| F a | 0.0630 | 0.4104 | 0.8394 | 0.0162 | 0.0196 | 0.0562 | 0.0307 | 2.42 |
| F a | 0.3773 | 0.5212 | 0.5445 | 0.0089 | 0.0151 | 0.0260 | 0.0167 | 1.32 |
| F a | 0.7750 | 0.7627 | 0.5460 | 0.0132 | 0.0170 | 0.0362 | 0.0221 | 1.75 |
| F a | 0.2045 | 0.6867 | 0.4022 | 0.0155 | 0.0205 | 0.0287 | 0.0215 | 1.70 |
| F a | 0.9372 | 0.3982 | 0.1668 | 0.0198 | 0.0400 | 0.0736 | 0.0445 | 3.51 |
| F a | 0.4408 | 0.2035 | 0.1610 | 0.0158 | 0.0342 | 0.0468 | 0.0323 | 2.55 |
| Ga a | 0.2249 | 0.1328 | 0.5513 | 0.0079 | 0.0098 | 0.0122 | 0.0100 | 0.79 |
| Ga a | 0.6734 | 0.4008 | 0.5528 | 0.0082 | 0.0100 | 0.0122 | 0.0101 | 0.80 |
| Sb a | 0.0857 | 0.1476 | 0.8969 | 0.0124 | 0.0146 | 0.0177 | 0.0149 | 1.18 |
| Sb a | 0.8607 | 0.2284 | 0.2331 | 0.0109 | 0.0183 | 0.0282 | 0.0191 | 1.51 |
| Sb a | 0.1508 | 0.6461 | 0.9049 | 0.0126 | 0.0168 | 0.0183 | 0.0159 | 1.25 |
| Sb a | 0.3917 | 0.7753 | 0.5906 | 0.0095 | 0.0120 | 0.0164 | 0.0126 | 1.00 |
| Sb a | 0.6975 | 0.7442 | 0.2474 | 0.0125 | 0.0138 | 0.0256 | 0.0173 | 1.37 |

| T (K) | Mean U of F | Mean U of Ga | Mean U of Sb |
| --- | --- | --- | --- |
| 0 | 0.0050 | 0.0015 | 0.0018 |
| 100 | 0.0100 | 0.0038 | 0.0056 |
| 200 | 0.0175 | 0.0068 | 0.0107 |
| 300 | 0.0255 | 0.0101 | 0.0160 |
| 400 | 0.0337 | 0.0133 | 0.0212 |
| 600 | 0.0501 | 0.0198 | 0.0318 |
| 900 | 0.0748 | 0.0297 | 0.0476 |

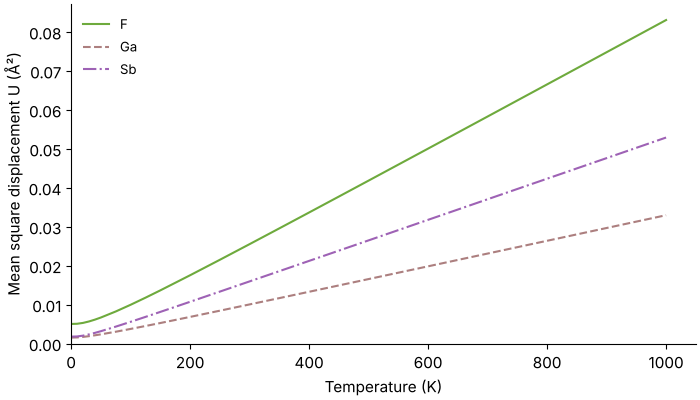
The harmonic mean square displacement along one direction in S8, averaged over directions and over each element's atoms. What remains at 0 K is zero-point motion.

#### The strongest X-ray line, worked through

For 0 0 3, d = 3.3682 Å, so 2θ = 26.44° and sin θ/λ = 0.1484 per Å. Each element's sum is over its atoms in the calculated cell of 28, and holds their phases and thermal factors.

| Element | f (electrons) | Sum, real part | Imaginary part |
| --- | --- | --- | --- |
| F | 7.59 | −5.305 | 3.049 |
| Ga | 26.83 | −1.090 | −1.628 |
| Sb | 44.15 | −0.791 | −4.737 |

Adding f times each sum gives |F| = 252.3 electrons. The line's strength is |F|² times the number of equivalent reflections, 2, times the Lorentz and polarisation factor (1 + cos²2θ)/(sin²θ·cos θ) = 35.4. Neutrons have the same form without the factor 1 + cos²2θ.

#### Lines

From 2θ = 3.1° to 70°, 305 distinct reflections reach 1% of the strongest for X-rays or for neutrons. These are the 150 strongest. Reflections that overlap are listed apart.

| h k l | d (Å) | 2θ (°) | Equivalents | X-ray F (electrons) | X-ray strength (strongest = 100) | Neutron F (fm) | Neutron strength (strongest = 100) |
| --- | --- | --- | --- | --- | --- | --- | --- |
| 0 0 1 | 10.1047 | 8.74 | 2 | 38.4 | 22.3 | 25.3 | 100.0 |
| 0 1 0 | 8.3025 | 10.65 | 2 | 9.8 | 1.0 | 8.0 | 6.7 |
| 0 1 −1 | 8.1247 | 10.88 | 2 | 6.1 | 0.4 | 9.9 | 9.8 |
| 0 0 2 | 5.0524 | 17.54 | 2 | 14.8 | 0.8 | 16.7 | 10.9 |
| 1 0 −1 | 4.5698 | 19.41 | 2 | 42.1 | 5.3 | 4.8 | 0.8 |
| 1 0 0 | 4.5634 | 19.44 | 2 | 42.7 | 5.4 | 7.8 | 1.9 |
| 0 2 −1 | 4.4938 | 19.74 | 2 | 160.0 | 74.1 | 31.9 | 31.7 |
| 1 −1 0 | 4.3984 | 20.17 | 2 | 56.3 | 8.8 | 2.2 | 0.1 |
| 0 2 0 | 4.1512 | 21.39 | 2 | 174.0 | 74.2 | 22.2 | 13.1 |
| 0 2 −2 | 4.0624 | 21.86 | 2 | 52.8 | 6.5 | 16.4 | 6.8 |
| −1 1 1 | 4.0586 | 21.88 | 2 | 68.5 | 11.0 | 16.9 | 7.2 |
| 1 −1 1 | 4.0077 | 22.16 | 2 | 45.2 | 4.7 | 28.8 | 20.6 |
| 1 0 −2 | 3.8536 | 23.06 | 2 | 217.4 | 98.9 | 35.8 | 29.6 |
| 1 0 1 | 3.8421 | 23.13 | 2 | 218.9 | 99.7 | 29.1 | 19.4 |
| 1 1 0 | 3.6920 | 24.09 | 2 | 112.8 | 24.3 | 15.2 | 4.9 |
| 1 1 −2 | 3.6667 | 24.25 | 2 | 94.5 | 16.8 | 29.6 | 18.3 |
| 1 −2 0 | 3.4427 | 25.86 | 2 | 118.0 | 22.9 | 31.3 | 18.1 |
| 1 −2 1 | 3.4141 | 26.08 | 2 | 171.8 | 47.7 | 24.5 | 10.9 |
| 0 2 1 | 3.4075 | 26.13 | 2 | 53.4 | 4.6 | 14.6 | 3.9 |
| 0 0 3 | 3.3682 | 26.44 | 2 | 252.3 | 100.0 | 47.3 | 39.6 |
| −1 1 2 | 3.3461 | 26.62 | 2 | 55.7 | 4.8 | 15.1 | 4.0 |
| 0 2 −3 | 3.3102 | 26.91 | 2 | 157.1 | 37.4 | 17.8 | 5.4 |
| 1 1 1 | 3.1275 | 28.52 | 2 | 88.1 | 10.4 | 21.7 | 7.2 |
| −1 2 1 | 3.1228 | 28.56 | 2 | 98.6 | 13.0 | 16.1 | 4.0 |
| 1 1 −3 | 3.0969 | 28.81 | 2 | 92.6 | 11.2 | 13.1 | 2.6 |
| 1 −2 2 | 3.0600 | 29.16 | 2 | 126.1 | 20.3 | 19.0 | 5.3 |
| 1 2 −2 | 3.0092 | 29.66 | 2 | 128.7 | 20.4 | 8.8 | 1.1 |
| 0 3 −1 | 2.9761 | 30.00 | 2 | 62.5 | 4.7 | 5.3 | 0.4 |
| 0 3 −2 | 2.9511 | 30.26 | 2 | 75.9 | 6.8 | 13.0 | 2.3 |
| 1 2 0 | 2.7981 | 31.96 | 2 | 118.2 | 14.6 | 20.8 | 5.4 |
| 0 3 0 | 2.7675 | 32.32 | 2 | 85.0 | 7.4 | 18.6 | 4.2 |
| 1 2 −3 | 2.7611 | 32.40 | 2 | 107.1 | 11.7 | 18.2 | 4.0 |
| 0 2 2 | 2.7337 | 32.73 | 2 | 141.0 | 19.8 | 18.6 | 4.1 |
| 0 3 −3 | 2.7082 | 33.05 | 2 | 70.0 | 4.8 | 17.0 | 3.4 |
| −1 1 3 | 2.6967 | 33.19 | 2 | 72.0 | 5.0 | 26.4 | 8.0 |
| −1 2 2 | 2.6697 | 33.54 | 2 | 119.5 | 13.5 | 5.1 | 0.3 |
| 0 2 −4 | 2.6583 | 33.69 | 2 | 87.0 | 7.1 | 3.9 | 0.2 |
| 1 −3 0 | 2.6165 | 34.24 | 2 | 31.7 | 0.9 | 21.0 | 4.8 |
| 1 −2 3 | 2.6047 | 34.40 | 2 | 68.3 | 4.2 | 22.8 | 5.6 |
| 1 −3 2 | 2.5803 | 34.74 | 2 | 36.0 | 1.1 | 18.7 | 3.7 |
| 1 2 1 | 2.4563 | 36.55 | 2 | 56.1 | 2.5 | 42.5 | 17.5 |
| 0 3 1 | 2.4411 | 36.79 | 2 | 80.5 | 5.0 | 15.9 | 2.4 |
| 1 2 −4 | 2.4148 | 37.20 | 2 | 58.3 | 2.6 | 33.1 | 10.2 |
| −1 3 1 | 2.4015 | 37.42 | 2 | 19.0 | 0.3 | 28.9 | 7.7 |
| 0 3 −4 | 2.3740 | 37.87 | 2 | 74.7 | 4.0 | 11.3 | 1.1 |
| 2 0 −1 | 2.3439 | 38.37 | 2 | 119.4 | 10.0 | 29.8 | 7.9 |
| −2 1 1 | 2.3313 | 38.59 | 2 | 122.2 | 10.4 | 48.8 | 20.9 |
| 1 3 −3 | 2.3120 | 38.92 | 2 | 84.6 | 4.9 | 15.0 | 1.9 |
| 2 0 −2 | 2.2849 | 39.40 | 2 | 102.9 | 7.0 | 47.2 | 18.8 |
| 2 0 0 | 2.2817 | 39.46 | 2 | 36.4 | 0.9 | 22.5 | 4.3 |
| −1 2 3 | 2.2493 | 40.05 | 2 | 38.6 | 1.0 | 41.7 | 14.2 |
| 0 4 −2 | 2.2469 | 40.10 | 2 | 71.4 | 3.2 | 44.3 | 16.1 |
| 0 2 3 | 2.2300 | 40.42 | 2 | 138.7 | 12.0 | 34.0 | 9.3 |
| −2 1 2 | 2.2212 | 40.58 | 2 | 121.4 | 9.1 | 24.4 | 4.7 |
| −1 1 4 | 2.2071 | 40.85 | 2 | 43.0 | 1.1 | 28.2 | 6.3 |
| 0 4 −1 | 2.2070 | 40.86 | 2 | 178.0 | 19.4 | 61.6 | 30.0 |
| 2 −1 1 | 2.2064 | 40.87 | 2 | 122.4 | 9.2 | 18.8 | 2.8 |
| 2 −2 0 | 2.1992 | 41.01 | 2 | 85.8 | 4.5 | 10.2 | 0.8 |
| 1 −2 4 | 2.1949 | 41.09 | 2 | 157.0 | 14.9 | 65.3 | 33.3 |
| 2 1 −1 | 2.1872 | 41.24 | 2 | 91.2 | 5.0 | 50.2 | 19.6 |
| 2 1 −2 | 2.1852 | 41.28 | 2 | 95.9 | 5.5 | 10.8 | 0.9 |
| 0 4 −3 | 2.1799 | 41.39 | 2 | 109.5 | 7.1 | 53.7 | 22.2 |
| 1 −1 4 | 2.1745 | 41.49 | 2 | 47.5 | 1.3 | 41.3 | 13.1 |
| 2 −2 1 | 2.1412 | 42.17 | 2 | 83.3 | 4.0 | 16.9 | 2.1 |
| 1 3 −4 | 2.1405 | 42.18 | 2 | 74.9 | 3.2 | 32.6 | 7.9 |
| 1 1 3 | 2.1381 | 42.23 | 2 | 107.4 | 6.5 | 39.8 | 11.8 |
| 1 −4 1 | 2.1325 | 42.35 | 2 | 57.3 | 1.9 | 26.8 | 5.3 |
| −1 3 2 | 2.1305 | 42.39 | 2 | 84.5 | 4.0 | 34.9 | 9.0 |
| 2 0 −3 | 2.1289 | 42.43 | 2 | 89.8 | 4.5 | 28.9 | 6.2 |
| 2 0 1 | 2.1237 | 42.53 | 2 | 97.4 | 5.3 | 37.7 | 10.4 |
| 1 −4 2 | 2.1195 | 42.62 | 2 | 139.2 | 10.8 | 19.3 | 2.7 |
| 1 1 −5 | 2.1185 | 42.64 | 2 | 41.0 | 0.9 | 22.8 | 3.8 |
| 1 2 2 | 2.1159 | 42.70 | 2 | 59.1 | 1.9 | 59.4 | 25.8 |
| 1 2 −5 | 2.0788 | 43.50 | 2 | 191.8 | 19.5 | 90.4 | 57.8 |
| 0 4 0 | 2.0756 | 43.57 | 2 | 73.4 | 2.9 | 27.9 | 5.5 |
| 1 −3 4 | 2.0732 | 43.62 | 2 | 26.5 | 0.4 | 30.3 | 6.4 |
| 0 4 −4 | 2.0312 | 44.57 | 2 | 131.5 | 8.7 | 41.5 | 11.7 |
| 1 0 −5 | 2.0277 | 44.65 | 2 | 150.5 | 11.3 | 22.8 | 3.5 |
| 1 0 4 | 2.0227 | 44.77 | 2 | 192.8 | 18.5 | 42.1 | 11.9 |
| 0 0 5 | 2.0209 | 44.81 | 2 | 21.6 | 0.2 | 26.3 | 4.6 |
| 2 −2 2 | 2.0039 | 45.21 | 2 | 102.3 | 5.1 | 25.9 | 4.4 |
| 2 −3 0 | 1.9702 | 46.03 | 2 | 110.9 | 5.8 | 62.2 | 24.8 |
| 1 3 1 | 1.9677 | 46.09 | 2 | 111.4 | 5.8 | 54.8 | 19.2 |
| 2 −3 1 | 1.9619 | 46.24 | 2 | 71.7 | 2.4 | 56.9 | 20.6 |
| 2 2 −1 | 1.9423 | 46.73 | 2 | 115.5 | 6.0 | 13.8 | 1.2 |
| 2 1 1 | 1.9351 | 46.92 | 2 | 144.0 | 9.3 | 38.6 | 9.3 |
| 2 1 −4 | 1.9283 | 47.09 | 2 | 90.3 | 3.6 | 38.6 | 9.2 |
| 1 3 −5 | 1.9280 | 47.10 | 2 | 36.2 | 0.6 | 32.9 | 6.7 |
| 2 0 2 | 1.9211 | 47.28 | 2 | 94.3 | 3.9 | 9.7 | 0.6 |
| 1 4 −3 | 1.9174 | 47.38 | 2 | 134.4 | 7.9 | 26.5 | 4.3 |
| −1 4 1 | 1.9130 | 47.49 | 2 | 141.1 | 8.7 | 20.3 | 2.5 |
| −1 2 4 | 1.9084 | 47.61 | 2 | 119.5 | 6.2 | 44.8 | 12.1 |
| −2 3 1 | 1.9069 | 47.65 | 2 | 106.6 | 4.9 | 29.6 | 5.3 |
| 0 4 1 | 1.8948 | 47.97 | 2 | 79.0 | 2.7 | 26.3 | 4.1 |
| 2 −3 2 | 1.8845 | 48.25 | 2 | 87.1 | 3.2 | 31.4 | 5.8 |
| −1 1 5 | 1.8485 | 49.25 | 2 | 110.1 | 4.9 | 35.0 | 7.0 |
| 0 4 −5 | 1.8445 | 49.37 | 2 | 101.3 | 4.1 | 22.2 | 2.8 |
| 2 2 −4 | 1.8334 | 49.69 | 2 | 130.7 | 6.7 | 30.0 | 5.1 |
| 2 −2 3 | 1.8271 | 49.87 | 2 | 100.7 | 4.0 | 33.6 | 6.3 |
| 1 2 3 | 1.8240 | 49.96 | 2 | 175.9 | 12.0 | 73.2 | 29.9 |
| 0 2 −6 | 1.8234 | 49.98 | 2 | 160.8 | 10.0 | 33.6 | 6.3 |
| 1 1 4 | 1.8066 | 50.48 | 2 | 84.7 | 2.7 | 33.5 | 6.2 |
| 1 2 −6 | 1.7934 | 50.87 | 2 | 109.5 | 4.5 | 51.7 | 14.5 |
| 1 4 0 | 1.7582 | 51.97 | 2 | 128.5 | 5.9 | 12.4 | 0.8 |
| 1 −5 2 | 1.7568 | 52.01 | 2 | 63.1 | 1.4 | 30.2 | 4.8 |
| 1 3 2 | 1.7540 | 52.10 | 2 | 69.4 | 1.7 | 26.9 | 3.8 |
| 2 1 2 | 1.7529 | 52.14 | 2 | 101.4 | 3.6 | 32.5 | 5.5 |
| 2 1 −5 | 1.7459 | 52.36 | 2 | 104.3 | 3.8 | 20.1 | 2.1 |
| 1 −5 1 | 1.7395 | 52.57 | 2 | 126.4 | 5.5 | 31.2 | 5.0 |
| 2 −4 1 | 1.7394 | 52.57 | 2 | 113.8 | 4.5 | 63.7 | 20.8 |
| 2 −4 0 | 1.7213 | 53.17 | 2 | 147.6 | 7.3 | 42.8 | 9.2 |
| 2 0 −5 | 1.7210 | 53.18 | 2 | 107.8 | 3.9 | 23.6 | 2.8 |
| 1 3 −6 | 1.7166 | 53.33 | 2 | 92.7 | 2.9 | 31.1 | 4.8 |
| 0 4 2 | 1.7037 | 53.76 | 2 | 157.6 | 8.2 | 37.0 | 6.8 |
| 1 −4 5 | 1.6946 | 54.07 | 2 | 118.0 | 4.5 | 19.2 | 1.8 |
| 0 0 6 | 1.6841 | 54.44 | 2 | 183.9 | 10.8 | 64.0 | 19.8 |
| 2 3 −4 | 1.6781 | 54.65 | 2 | 113.3 | 4.1 | 38.3 | 7.1 |
| 0 4 −6 | 1.6551 | 55.47 | 2 | 112.5 | 3.9 | 28.2 | 3.7 |
| 1 −5 4 | 1.6442 | 55.87 | 2 | 128.5 | 5.0 | 37.4 | 6.5 |
| 2 −4 3 | 1.6322 | 56.32 | 2 | 133.7 | 5.3 | 24.8 | 2.8 |
| 2 −1 4 | 1.6128 | 57.06 | 2 | 115.4 | 3.8 | 23.9 | 2.6 |
| 1 −3 6 | 1.5942 | 57.79 | 2 | 84.5 | 2.0 | 31.7 | 4.4 |
| 0 2 5 | 1.5923 | 57.86 | 2 | 124.5 | 4.3 | 25.2 | 2.8 |
| −1 5 1 | 1.5769 | 58.48 | 2 | 37.7 | 0.4 | 35.2 | 5.4 |
| −3 1 1 | 1.5746 | 58.58 | 2 | 124.7 | 4.2 | 23.7 | 2.4 |
| 1 3 3 | 1.5591 | 59.22 | 2 | 72.2 | 1.4 | 35.6 | 5.4 |
| 0 5 1 | 1.5463 | 59.76 | 2 | 61.1 | 1.0 | 29.4 | 3.6 |
| 1 −5 5 | 1.5390 | 60.07 | 2 | 62.4 | 1.0 | 33.1 | 4.5 |
| 2 0 −6 | 1.5330 | 60.33 | 2 | 88.0 | 2.0 | 36.1 | 5.4 |
| 1 3 −7 | 1.5262 | 60.62 | 2 | 59.4 | 0.9 | 40.2 | 6.6 |
| 2 4 −3 | 1.5256 | 60.65 | 2 | 118.0 | 3.5 | 67.3 | 18.5 |
| 2 4 −2 | 1.5125 | 61.23 | 2 | 130.5 | 4.2 | 43.6 | 7.7 |
| 0 6 −4 | 1.4755 | 62.94 | 2 | 136.5 | 4.3 | 31.2 | 3.8 |
| −1 5 2 | 1.4628 | 63.55 | 2 | 118.0 | 3.1 | 48.3 | 8.9 |
| 0 0 7 | 1.4435 | 64.50 | 2 | 36.6 | 0.3 | 52.8 | 10.5 |
| −3 1 4 | 1.4310 | 65.14 | 2 | 141.4 | 4.3 | 76.1 | 21.4 |
| 1 −5 6 | 1.4226 | 65.57 | 2 | 58.0 | 0.7 | 41.5 | 6.3 |
| 3 −1 2 | 1.4219 | 65.60 | 2 | 166.6 | 5.8 | 83.3 | 25.4 |
| 2 1 4 | 1.4128 | 66.08 | 2 | 113.6 | 2.7 | 38.7 | 5.4 |
| 1 −6 0 | 1.4068 | 66.40 | 2 | 109.5 | 2.5 | 51.1 | 9.4 |
| 1 −2 7 | 1.4063 | 66.43 | 2 | 140.4 | 4.0 | 42.6 | 6.5 |
| 2 4 0 | 1.3991 | 66.81 | 2 | 95.4 | 1.8 | 35.4 | 4.5 |
| 0 6 0 | 1.3837 | 67.65 | 2 | 65.5 | 0.8 | 35.1 | 4.3 |
| 1 −6 5 | 1.3799 | 67.87 | 2 | 64.6 | 0.8 | 35.3 | 4.4 |
| 1 2 −8 | 1.3753 | 68.12 | 2 | 147.7 | 4.2 | 44.7 | 6.9 |
| 1 6 −3 | 1.3750 | 68.14 | 2 | 139.0 | 3.8 | 24.9 | 2.2 |
| −3 2 4 | 1.3659 | 68.66 | 2 | 81.7 | 1.3 | 35.5 | 4.3 |
| 0 6 −6 | 1.3541 | 69.34 | 2 | 45.1 | 0.4 | 37.5 | 4.8 |
| −2 2 6 | 1.3484 | 69.68 | 2 | 81.8 | 1.2 | 32.9 | 3.6 |
| 2 5 −3 | 1.3430 | 70.00 | 2 | 19.1 | 0.1 | 41.2 | 5.7 |

### Limits

As a test, six supercells were drawn from the harmonic phonons' own distribution of displacements, with zero-point motion. This is the rms force that the harmonic constants miss in them, as a share of the whole, at the first of 100, 300 and 600 K where it passes 40%. The test's supercell is smaller than the phonons', and has harmonic constants of its own. A large share need not shift an element's mean frequency much.

| T (K) | All atoms of S8 | F | Ga | Sb |
| --- | --- | --- | --- | --- |
| 600 | 49% | 49% | 39% | 53% |

Texture, absorption, anomalous scattering and diffuse scattering are left out. With the force constants interpolated between the supercell's own wave vectors, S8 has imaginary modes down to 0.25i THz, which are left out of any sum that meets them. At q = (−1/15, 1/15, 1/15) in the conventional cell's reciprocal axes, interpolation gives 0.25i THz, and a supercell that holds that wave vector gives 0.27 THz. So that mode is an artefact of the interpolation. In S8 49% of the rms force at 600 K isn't harmonic, so its values at that temperature and above are rough. No separate long-range electric term is added to the phonons, so the splitting of longitudinal from transverse optical modes is missing at Γ and rough near it.

## Local structure and the atoms' vibrations of polymorph S8

The phonons here are calculated in the learned interatomic potential that was used for the structure search.

Total scattering and X-ray absorption fine structure see distances between atoms, blurred by vibration. Neighbours tend to move together, so the blur is less than their separate motions would give. For two atoms joined by the unit vector d, the mean square relative displacement is σ² = d·U₁·d + d·U₂·d − 2⟨(d·u₁)(d·u₂)⟩, where U is an atom's own mean square displacement and the last term is summed over all the phonons with their phases.

### Polymorph S8

The phonons are the learned potential's, from a supercell of 2688 atoms and a mesh of 14×8×6 wave vectors. Distances are those of its static structure, with no thermal expansion.

#### Near contacts

Each row is a set of contacts that symmetry makes equal, in the first shell of its two elements. Two elements are listed if their shortest distance is within 1.25 times the larger of their nearest-neighbour distances. A shell ends at the widest gap in their distances that begins within 1.35 times the shortest. σ² is in Å². The last column is the share of the two atoms' separate motion at 300 K that their moving together removes.

| Pair | Length (Å) | In the primitive cell | σ² at 20 K | σ² at 100 K | σ² at 200 K | σ² at 300 K | σ² at 450 K | σ² at 600 K | Correlation |
| --- | --- | --- | --- | --- | --- | --- | --- | --- | --- |
| Ga–F | 1.861 | 1 | 0.0025 | 0.0026 | 0.0029 | 0.0034 | 0.0045 | 0.0057 | 86% |
| Ga–F | 1.862 | 1 | 0.0024 | 0.0025 | 0.0027 | 0.0032 | 0.0042 | 0.0052 | 83% |
| Ga–F | 1.862 | 1 | 0.0025 | 0.0025 | 0.0028 | 0.0034 | 0.0044 | 0.0055 | 85% |
| Ga–F | 1.867 | 1 | 0.0025 | 0.0025 | 0.0029 | 0.0034 | 0.0045 | 0.0056 | 85% |
| Ga–F | 1.867 | 1 | 0.0022 | 0.0023 | 0.0026 | 0.0031 | 0.0041 | 0.0051 | 82% |
| Ga–F | 1.873 | 1 | 0.0025 | 0.0025 | 0.0028 | 0.0034 | 0.0044 | 0.0055 | 81% |
| Ga–F | 1.874 | 1 | 0.0025 | 0.0026 | 0.0030 | 0.0037 | 0.0049 | 0.0061 | 82% |
| Ga–F | 1.876 | 1 | 0.0023 | 0.0024 | 0.0027 | 0.0033 | 0.0043 | 0.0053 | 81% |
| Ga–F | 1.896 | 1 | 0.0026 | 0.0026 | 0.0030 | 0.0036 | 0.0047 | 0.0060 | 82% |
| Ga–F | 1.903 | 1 | 0.0026 | 0.0027 | 0.0031 | 0.0037 | 0.0049 | 0.0062 | 84% |
| Ga–F | 1.913 | 1 | 0.0027 | 0.0028 | 0.0033 | 0.0040 | 0.0053 | 0.0067 | 83% |
| Ga–F | 1.934 | 1 | 0.0029 | 0.0030 | 0.0035 | 0.0044 | 0.0059 | 0.0075 | 79% |
| Sb–F | 1.904 | 1 | 0.0017 | 0.0017 | 0.0018 | 0.0020 | 0.0024 | 0.0029 | 93% |
| Sb–F | 1.907 | 1 | 0.0017 | 0.0017 | 0.0018 | 0.0020 | 0.0024 | 0.0029 | 94% |
| Sb–F | 1.908 | 1 | 0.0018 | 0.0018 | 0.0019 | 0.0021 | 0.0025 | 0.0030 | 93% |
| Sb–F | 1.908 | 1 | 0.0017 | 0.0018 | 0.0018 | 0.0020 | 0.0024 | 0.0030 | 96% |
| Sb–F | 1.909 | 1 | 0.0018 | 0.0018 | 0.0018 | 0.0020 | 0.0025 | 0.0030 | 94% |
| Sb–F | 1.915 | 1 | 0.0018 | 0.0018 | 0.0019 | 0.0021 | 0.0026 | 0.0031 | 93% |
| Sb–F | 1.915 | 1 | 0.0018 | 0.0018 | 0.0019 | 0.0021 | 0.0025 | 0.0031 | 93% |
| Sb–F | 1.918 | 1 | 0.0018 | 0.0018 | 0.0019 | 0.0021 | 0.0026 | 0.0032 | 94% |
| Sb–F | 1.919 | 1 | 0.0018 | 0.0018 | 0.0019 | 0.0021 | 0.0026 | 0.0032 | 93% |
| Sb–F | 1.919 | 1 | 0.0018 | 0.0018 | 0.0019 | 0.0021 | 0.0026 | 0.0032 | 95% |
| Sb–F | 2.085 | 1 | 0.0030 | 0.0034 | 0.0044 | 0.0057 | 0.0079 | 0.0103 | 83% |
| Sb–F | 2.129 | 1 | 0.0036 | 0.0041 | 0.0055 | 0.0074 | 0.0104 | 0.0136 | 78% |
| Sb–F | 2.131 | 1 | 0.0029 | 0.0035 | 0.0047 | 0.0063 | 0.0088 | 0.0114 | 74% |
| Sb–F | 2.131 | 1 | 0.0030 | 0.0032 | 0.0041 | 0.0053 | 0.0073 | 0.0095 | 75% |
| Sb–F | 2.139 | 1 | 0.0035 | 0.0041 | 0.0057 | 0.0076 | 0.0108 | 0.0141 | 69% |
| Sb–F | 2.145 | 1 | 0.0031 | 0.0036 | 0.0048 | 0.0064 | 0.0090 | 0.0117 | 78% |
| Sb–F | 2.159 | 1 | 0.0032 | 0.0035 | 0.0045 | 0.0059 | 0.0082 | 0.0106 | 74% |
| Sb–F | 2.160 | 1 | 0.0037 | 0.0043 | 0.0059 | 0.0079 | 0.0113 | 0.0147 | 76% |
| Sb–F | 2.195 | 1 | 0.0036 | 0.0043 | 0.0061 | 0.0083 | 0.0118 | 0.0155 | 70% |
| Sb–F | 2.218 | 1 | 0.0038 | 0.0046 | 0.0066 | 0.0091 | 0.0129 | 0.0170 | 77% |

Where a shell is narrow, a measurement sees its thermal σ² and the static variance of its lengths added together. By kind, and split at any gap of over 0.2 Å, these are:

| Pair | Contacts in the primitive cell | Mean length (Å) | Static variance (Å²) | Thermal σ² at 20 K (Å²) | At 300 K | Range of lengths (Å) | Range of σ² at 300 K |
| --- | --- | --- | --- | --- | --- | --- | --- |
| Ga–F | 12 | 1.882 | 0.0005 | 0.0025 | 0.0036 | 1.861 to 1.934 | 0.0031 to 0.0044 |
| Sb–F | 20 | 2.031 | 0.0147 | 0.0026 | 0.0045 | 1.904 to 2.218 | 0.0020 to 0.0091 |

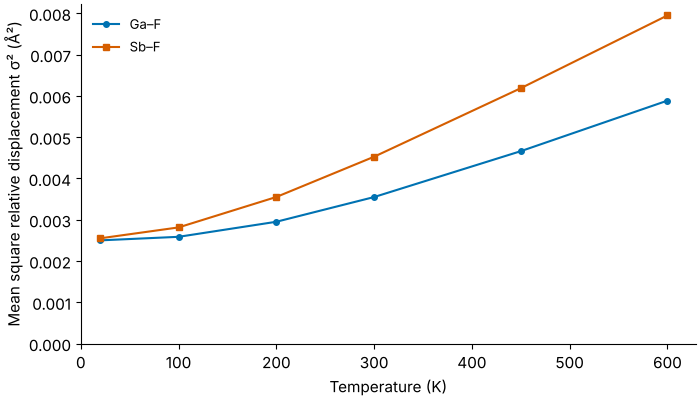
The mean σ² of each kind of near contact in S8. A stiff bond has a small value that rises slowly.

#### Pair distribution

Every pair within 13.5 Å adds a Gaussian of variance σ² at its distance. With ρᵢⱼ(r) the pairs of two elements per Å and per atom, each counted from both of its atoms, ρ the atoms per Å³ and w an element's weight, G(r) = Σ wᵢ·wⱼ·ρᵢⱼ(r)/(⟨w⟩²·r) − 4πr·ρ. Here ρ = 1/15.158. For X-rays w is taken as the atomic number, and for neutrons it is the natural element's scattering length in pymatgen's table. At 300 K, in 1/Å²:

| r (Å) | X-rays | neutrons |
| --- | --- | --- |
| 1.20 | −0.99 | −0.99 |
| 1.30 | −1.08 | −1.08 |
| 1.40 | −1.16 | −1.16 |
| 1.50 | −1.24 | −1.24 |
| 1.60 | −1.33 | −1.33 |
| 1.70 | −1.38 | −1.36 |
| 1.80 | −0.13 | 0.31 |
| 1.90 | 5.21 | 4.81 |
| 2.00 | 0.02 | −0.20 |
| 2.10 | 0.16 | −0.44 |
| 2.20 | −0.16 | −0.69 |
| 2.30 | −1.41 | −1.46 |
| 2.40 | −1.73 | −1.25 |
| 2.50 | −1.44 | 0.08 |
| 2.60 | −0.88 | 2.04 |
| 2.70 | −0.63 | 2.60 |
| 2.80 | −0.74 | 1.66 |
| 2.90 | −0.69 | 0.75 |
| 3.00 | −0.60 | 0.14 |
| 3.10 | −1.10 | −0.61 |
| 3.20 | −1.25 | −0.97 |
| 3.30 | −1.33 | −1.11 |
| 3.40 | −1.35 | −1.12 |
| 3.50 | −1.08 | −1.03 |
| 3.60 | −0.51 | −0.81 |
| 3.70 | 0.01 | −0.31 |
| 3.80 | 0.06 | −0.40 |
| 3.90 | 0.28 | −0.75 |
| 4.00 | 0.31 | −0.58 |
| 4.10 | 0.06 | −0.14 |
| 4.20 | 0.58 | 0.25 |
| 4.30 | 1.48 | 0.38 |
| 4.40 | 2.46 | 0.70 |
| 4.50 | 3.03 | 1.12 |
| 4.60 | 3.02 | 1.54 |
| 4.70 | 2.49 | 1.75 |
| 4.80 | 1.57 | 1.45 |
| 4.90 | 0.75 | 0.86 |
| 5.00 | 0.09 | 0.28 |
| 5.10 | −0.60 | −0.11 |
| 5.20 | −1.06 | −0.25 |
| 5.30 | −1.18 | −0.35 |
| 5.40 | −0.99 | −0.50 |
| 5.50 | −0.42 | −0.47 |
| 5.60 | 0.12 | −0.27 |
| 5.70 | 0.14 | −0.25 |
| 5.80 | −0.03 | −0.24 |
| 5.90 | −0.23 | −0.21 |
| 6.00 | −0.50 | −0.30 |
| 6.10 | −0.77 | −0.48 |
| 6.20 | −0.84 | −0.58 |
| 6.30 | −0.73 | −0.53 |
| 6.40 | −0.68 | −0.50 |
| 6.50 | −0.73 | −0.48 |
| 6.60 | −0.75 | −0.41 |
| 6.70 | −0.64 | −0.25 |
| 6.80 | −0.45 | −0.06 |
| 6.90 | −0.25 | 0.17 |
| 7.00 | 0.08 | 0.47 |
| 7.10 | 0.41 | 0.72 |
| 7.20 | 0.60 | 0.78 |
| 7.30 | 0.51 | 0.54 |
| 7.40 | 0.23 | 0.15 |
| 7.50 | 0.14 | −0.14 |
| 7.60 | 0.17 | −0.30 |
| 7.70 | 0.00 | −0.39 |
| 7.80 | −0.31 | −0.43 |
| 7.90 | −0.44 | −0.40 |
| 8.00 | −0.30 | −0.27 |

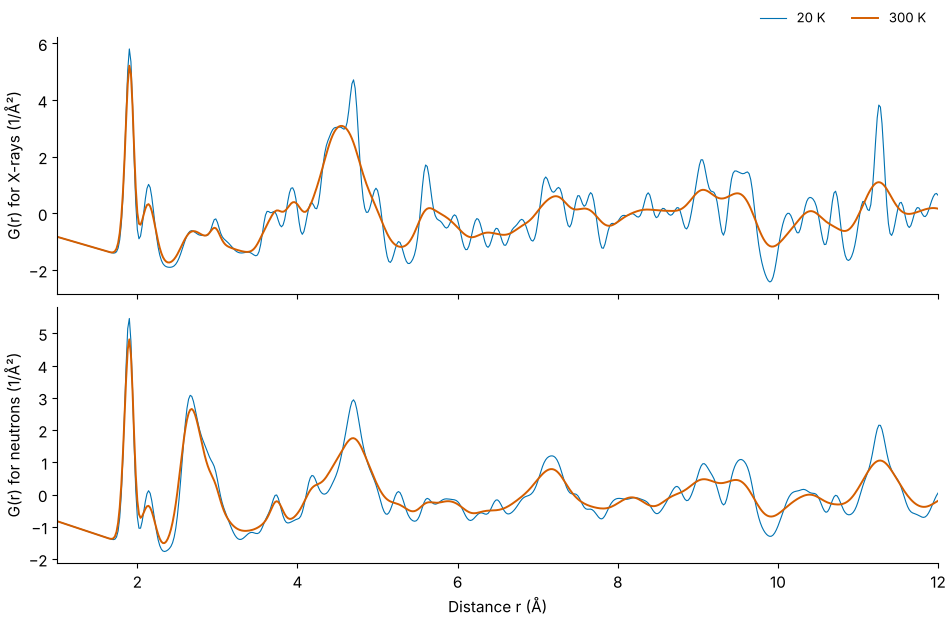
The reduced pair distribution function of S8 at 20 and 300 K, weighted for X-rays and for neutrons. The peaks' widths come from harmonic vibration alone, with no instrument's blur.

#### Kinetic energies and isotopes

An atom's kinetic energy K is half of its share of every mode's energy, and its mean force constant is its mass times its mean square angular frequency. K exceeds the classical 3kT/2 by an amount that, when hot, goes as the force constant over the mass, so among one element's sites the stiffest draws the heavy isotopes most. Modes too soft to count elsewhere are given their classical energy here. For a nominal isotope one unit heavier than the element's mean mass m, whether or not it has one, ln β = (K/kT − 3/2)/(m + 1), to first order in the mass. For the first site below at 300 K that is (47.136/25.852 − 1.5)/(19.00 + 1) = 16.17×10⁻³. Between two phases at equilibrium the difference of their 1000 ln β is the vibrational part of the fractionation, per thousand. In the heaviest elements the nucleus's size matters more.

| Element | Atoms | Nearest neighbour (Å) | K at 20 K (meV) | K at 300 K | K at 600 K | Force constant (N/m) | 1000 ln β at 300 K | At 600 K |
| --- | --- | --- | --- | --- | --- | --- | --- | --- |
| F | 1 | 1.909 | 26.831 | 47.136 | 82.054 | 139 | 16.17 | 4.35 |
| F | 1 | 1.919 | 26.060 | 46.766 | 81.841 | 133 | 15.45 | 4.14 |
| F | 1 | 2.129 | 24.251 | 44.667 | 80.612 | 93 | 11.39 | 2.96 |
| F | 1 | 1.867 | 27.812 | 46.622 | 81.702 | 127 | 15.17 | 4.01 |
| F | 1 | 1.874 | 26.507 | 46.300 | 81.545 | 123 | 14.55 | 3.86 |
| F | 1 | 1.862 | 29.886 | 47.440 | 82.125 | 140 | 16.76 | 4.42 |
| F | 1 | 1.896 | 33.075 | 49.046 | 82.992 | 167 | 19.86 | 5.26 |
| F | 1 | 1.913 | 32.090 | 48.411 | 82.637 | 156 | 18.63 | 4.91 |
| F | 1 | 1.867 | 30.007 | 48.519 | 82.822 | 163 | 18.84 | 5.09 |
| F | 1 | 1.861 | 28.143 | 46.638 | 81.692 | 127 | 15.20 | 4.00 |
| F | 1 | 1.908 | 27.394 | 47.501 | 82.253 | 145 | 16.87 | 4.54 |
| F | 1 | 1.919 | 27.048 | 47.100 | 82.013 | 138 | 16.10 | 4.31 |
| F | 1 | 2.085 | 25.213 | 45.131 | 80.861 | 101 | 12.29 | 3.20 |
| F | 1 | 1.862 | 28.138 | 46.582 | 81.663 | 126 | 15.10 | 3.97 |
| F | 1 | 1.907 | 26.959 | 47.277 | 82.136 | 142 | 16.44 | 4.43 |
| F | 1 | 1.915 | 26.472 | 46.997 | 81.971 | 137 | 15.90 | 4.27 |
| F | 1 | 1.873 | 29.079 | 47.081 | 81.931 | 134 | 16.06 | 4.23 |
| F | 1 | 1.915 | 27.692 | 47.275 | 82.112 | 141 | 16.43 | 4.41 |
| F | 1 | 1.904 | 28.288 | 47.707 | 82.366 | 149 | 17.27 | 4.65 |
| F | 1 | 1.908 | 26.169 | 47.105 | 82.046 | 139 | 16.11 | 4.34 |
| F | 1 | 1.918 | 26.417 | 46.871 | 81.897 | 134 | 15.65 | 4.20 |
| Ga | 1 | 1.862 | 24.816 | 45.242 | 80.947 | 381 | 3.54 | 0.93 |
| Ga | 1 | 1.861 | 24.489 | 45.184 | 80.918 | 378 | 3.50 | 0.92 |
| Sb | 1 | 1.908 | 14.517 | 42.098 | 79.323 | 349 | 1.05 | 0.28 |
| Sb | 1 | 1.908 | 14.422 | 42.178 | 79.367 | 358 | 1.07 | 0.29 |
| Sb | 1 | 1.907 | 14.374 | 42.112 | 79.333 | 351 | 1.05 | 0.28 |
| Sb | 1 | 1.904 | 14.721 | 42.176 | 79.367 | 358 | 1.07 | 0.29 |
| Sb | 1 | 1.909 | 14.545 | 42.115 | 79.331 | 351 | 1.05 | 0.28 |

### Limits

As a test, six supercells were drawn from the harmonic phonons' own distribution of displacements, with zero-point motion. This is the rms force that the harmonic constants miss in them, as a share of the whole, at the first of 100, 300 and 600 K where it passes 40%. The test's supercell is smaller than the phonons', and has harmonic constants of its own. A large share need not shift an element's mean frequency much.

| T (K) | All atoms of S8 | F | Ga | Sb |
| --- | --- | --- | --- | --- |
| 600 | 49% | 49% | 39% | 53% |

The motion is harmonic, so the peaks are symmetric. These values have no error bar of their own. With the force constants interpolated between the supercell's own wave vectors, S8 has imaginary modes down to 0.25i THz, which are left out of any sum that meets them. At q = (−1/15, 1/15, 1/15) in the conventional cell's reciprocal axes, interpolation gives 0.25i THz, and a supercell that holds that wave vector gives 0.27 THz. So that mode is an artefact of the interpolation. In S8 49% of the rms force at 600 K isn't harmonic, so its values at that temperature and above are rough. No separate long-range electric term is added to the phonons, so the splitting of longitudinal from transverse optical modes is missing at Γ and rough near it.
